# Simulated properties of Li5H2NO2, polymorph S30

The nominal charges in Li5H2NO2 are Li +1, H +1, N -3 and O -2. A structure search gave the polymorphs and their orderings their names. “The learned potential” is the interatomic potential of that search. Our DFT code, like VASP, is a plane-wave DFT code. These logs supplement a report on the compound, whose other calculations supply the inputs that aren't derived here.

S30, an ordered state, as relaxed in r²SCAN+rVV10 with no U, in fractional coordinates:
P1; a 3.288, b 3.294, c 28.824, α 89.9, β 86.7, γ 89.5
Li 0.313 0.299 0.655
Li 0.718 0.306 0.845
Li 0.678 0.304 0.924
Li 0.854 0.797 0.576
Li 0.218 0.806 0.844
Li 0.178 0.804 0.924
Li 0.353 0.297 0.576
Li 0.813 0.798 0.655
Li 0.391 0.298 0.496
Li 0.139 0.803 0.003
Li 0.559 0.301 0.162
Li 0.471 0.299 0.338
Li 0.434 0.299 0.417
Li 0.101 0.801 0.082
Li 0.970 0.800 0.338
Li 0.934 0.799 0.417
Li 0.601 0.301 0.082
Li 0.059 0.800 0.162
Li 0.639 0.303 0.003
Li 0.891 0.798 0.496
H 0.420 0.135 0.783
H 0.455 0.634 0.717
H 0.077 0.470 0.782
H 0.113 0.971 0.717
H 0.172 0.469 0.276
H 0.699 0.633 0.224
H 0.833 0.135 0.275
H 0.358 0.970 0.224
N 0.293 0.799 0.694
N 0.238 0.306 0.805
N 0.540 0.801 0.201
N 0.991 0.300 0.298
O 0.159 0.303 0.963
O 0.372 0.798 0.536
O 0.833 0.298 0.615
O 0.698 0.805 0.884
O 0.913 0.299 0.457
O 0.620 0.802 0.043
O 0.080 0.301 0.122
O 0.452 0.799 0.378
Li has 4 N/O at 2.00–2.01 Å; H has 1 N at 1.02 Å.
By those neighbours, the Li polyhedra share corners and edges with one another and form sheets; the H polyhedra share corners with one another and form isolated groups. All the bonds between cations and anions together form sheets.

A calculation below may use another cell or other axes, or relax the structure again.

## Charges and bonding of Li5H2NO2 in polymorph S30

It is one ordered structure, in space group P1.

Bader's analysis divides space at the surfaces across which the electron density has no gradient, so that each nucleus has a basin. The basins were found in the density of all electrons, rebuilt from the projector-augmented waves, with the weights of Yu and Trinkle in critic2. The smooth valence density was then added up in them, since a grid can't resolve the cusps at the nuclei.

The cell has 40 atoms, and these vectors in Å, which fix the axes x, y and z and all fractional coordinates: a₁ = (3.2884, -0.0007, 0.0000); a₂ = (0.0274, 3.2935, 0.0015); a₃ = (1.6383, 0.0006, 28.7776). The density is that of r²SCAN+rVV10 in VASP at 600 eV, on a 5×5×1 mesh of k-points, and is tabulated on a grid of 60×60×486 points.

```
       N       E                     dE             d eps       ncg     rms          rms(c)
DAV:   1    -0.247265951044E+03   -0.24727E+03   -0.42752E+00  3784   0.152E+01    0.462E+00
DAV:   2    -0.247255441558E+03    0.10509E-01   -0.60854E-01  3728   0.439E+00    0.314E+00
DAV:   3    -0.247187929339E+03    0.67512E-01   -0.70353E-02  4056   0.310E+00    0.360E-01
DAV:   4    -0.247185238021E+03    0.26913E-02   -0.43876E-02  3984   0.958E-01    0.263E-01
DAV:   5    -0.247180239191E+03    0.49988E-02   -0.71397E-03  4104   0.508E-01    0.181E-01
DAV:   6    -0.247180081834E+03    0.15736E-03   -0.15526E-03  3992   0.258E-01    0.136E-01
DAV:   7    -0.247178288896E+03    0.17929E-02   -0.18912E-03  4272   0.686E-01    0.103E-01
DAV:   8    -0.247178482205E+03   -0.19331E-03   -0.14473E-03  3840   0.220E-01    0.326E-02
DAV:   9    -0.247178493234E+03   -0.11030E-04   -0.11275E-04  3672   0.521E-02
   1 F= -.24717849E+03 E0= -.24717849E+03  d E =-.175580E-14
```

This is critic2's table, with the atoms in order of atomic number. Volumes are in bohr³, each of 0.14818 Å³. The last column has the valence electrons in each basin, and the columns cp, ncp and mult, which label the sites, aren't used. Nor are Pop and Lap, the sums of the whole density and its Laplacian, which the cusps spoil.

```
* Integrated atomic properties
# Integrable properties 1 to 4
# Id   cp   ncp   Name  Z   mult     Volume            Pop             Lap          electrons
  1    1    1      H    1   --   2.84181788E+01  6.33312108E-01 -1.63092808E-02  6.31887579E-01
  2    2    2      H    1   --   2.87920003E+01  6.41482305E-01  2.29041998E-03  6.40092417E-01
  3    3    3      H    1   --   2.88754966E+01  6.45217331E-01  6.15839532E-04  6.43850486E-01
  4    4    4      H    1   --   2.84318925E+01  6.35038057E-01 -1.49150973E-02  6.33627920E-01
  5    5    5      H    1   --   2.35210690E+01  6.31246616E-01 -1.37680450E-02  6.29847808E-01
  6    6    6      H    1   --   2.39292031E+01  6.37156504E-01  1.67772651E-03  6.35757260E-01
  7    7    7      H    1   --   2.39476654E+01  6.36201080E-01  4.84183398E-03  6.34797214E-01
  8    8    8      H    1   --   2.35495431E+01  6.33751528E-01 -1.69666580E-02  6.32382068E-01
  9    9    9      Li   3   --   1.95586445E+01  2.13256342E+00  9.55021847E-03  2.13225995E+00
  10   10   10     Li   3   --   1.95732337E+01  2.13142779E+00  4.66360493E-03  2.13184688E+00
  11   11   11     Li   3   --   1.98529094E+01  2.13324714E+00  3.32580168E-03  2.13292047E+00
  12   12   12     Li   3   --   1.98382780E+01  2.13303031E+00  4.90517875E-03  2.13298200E+00
  13   13   13     Li   3   --   1.95693079E+01  2.13186651E+00  6.81225317E-03  2.13222156E+00
  14   14   14     Li   3   --   1.98538861E+01  2.13310304E+00  4.21259452E-03  2.13281441E+00
  15   15   15     Li   3   --   1.98380621E+01  2.13304890E+00  8.78742110E-03  2.13295126E+00
  16   16   16     Li   3   --   1.95632974E+01  2.13265027E+00  5.97634159E-03  2.13204375E+00
  17   17   17     Li   3   --   1.98447917E+01  2.13267028E+00  4.18220509E-03  2.13291583E+00
  18   18   18     Li   3   --   1.98490507E+01  2.13240603E+00  5.20526467E-03  2.13282574E+00
  19   19   19     Li   3   --   1.96027338E+01  2.13162268E+00  6.38336336E-03  2.13204229E+00
  20   20   20     Li   3   --   1.96334501E+01  2.13178528E+00  6.21273245E-03  2.13166449E+00
  21   21   21     Li   3   --   1.98579554E+01  2.13402902E+00  1.02665048E-02  2.13287087E+00
  22   22   22     Li   3   --   1.98581205E+01  2.13479821E+00  6.34625718E-03  2.13291334E+00
  23   23   23     Li   3   --   1.96317293E+01  2.13241513E+00  4.60132935E-03  2.13181058E+00
  24   24   24     Li   3   --   1.98639121E+01  2.13367462E+00  3.95611724E-03  2.13288234E+00
  25   25   25     Li   3   --   1.98602707E+01  2.13472219E+00  7.65031714E-03  2.13288565E+00
  26   26   26     Li   3   --   1.96026239E+01  2.13153194E+00  4.92463844E-03  2.13196409E+00
  27   27   27     Li   3   --   1.98488364E+01  2.13244820E+00  4.92094834E-03  2.13285883E+00
  28   28   28     Li   3   --   1.98433619E+01  2.13266997E+00  4.98401023E-03  2.13287783E+00
  29   29   29     N    7   --   1.23780324E+02  8.58640168E+00  1.07935865E-02  6.60049278E+00
  30   30   30     N    7   --   1.23788003E+02  8.58953913E+00  7.85061701E-03  6.59853297E+00
  31   31   31     N    7   --   1.19203909E+02  8.61024527E+00  1.13561909E-02  6.60624511E+00
  32   32   32     N    7   --   1.19349961E+02  8.60977836E+00  4.16851315E-03  6.60955856E+00
  33   33   33     O    8   --   1.26839242E+02  9.72354374E+00 -7.44353887E-03  7.73457831E+00
  34   34   34     O    8   --   1.26716251E+02  9.71380665E+00 -9.11521664E-03  7.73446302E+00
  35   35   35     O    8   --   1.26187118E+02  9.81292499E+00 -1.90904399E-02  7.72821166E+00
  36   36   36     O    8   --   1.26327423E+02  9.73315307E+00 -1.18588409E-02  7.72850061E+00
  37   37   37     O    8   --   1.26841717E+02  9.77696214E+00 -1.58188394E-02  7.73439513E+00
  38   38   38     O    8   --   1.26840601E+02  9.74313732E+00 -1.20691188E-02  7.73447891E+00
  39   39   39     O    8   --   1.26464050E+02  9.76213432E+00 -1.51156926E-02  7.72864205E+00
  40   40   40     O    8   --   1.26549184E+02  9.72530731E+00 -8.99106178E-03  7.72910576E+00
------------------------------------------------------------------------------------------------
  Sum                            2.10329729E+03  1.60136050E+02 -2.09406797E-12  1.36000000E+02
```

critic2 took 4.6 s, reading the grids included, with 16 threads (Intel(R) Xeon(R) Processor @ 2.80GHz).

The basins hold 136.000 of the cell's 136 valence electrons, and fill 311.68 of its 311.68 Å³. An atom's charge is the valence count that the calculation gives it, less the electrons N in its basin. Its radius is that of a sphere of the basin's volume.

| Site | Atoms | Fractional position | Valence | N | Charge (e) | Volume (Å³) | Radius (Å) |
| --- | --- | --- | --- | --- | --- | --- | --- |
| Li1 | 1 | 0.313 0.299 0.655 | 3 | 2.132 | +0.868 | 2.90 | 0.88 |
| Li2 | 1 | 0.718 0.306 0.845 | 3 | 2.132 | +0.868 | 2.90 | 0.88 |
| Li3 | 1 | 0.678 0.304 0.924 | 3 | 2.133 | +0.867 | 2.94 | 0.89 |
| Li4 | 1 | 0.854 0.797 0.576 | 3 | 2.133 | +0.867 | 2.94 | 0.89 |
| Li5 | 1 | 0.218 0.806 0.844 | 3 | 2.132 | +0.868 | 2.90 | 0.88 |
| Li6 | 1 | 0.178 0.804 0.924 | 3 | 2.133 | +0.867 | 2.94 | 0.89 |
| Li7 | 1 | 0.353 0.297 0.576 | 3 | 2.133 | +0.867 | 2.94 | 0.89 |
| Li8 | 1 | 0.813 0.798 0.655 | 3 | 2.132 | +0.868 | 2.90 | 0.88 |
| Li9 | 1 | 0.391 0.298 0.496 | 3 | 2.133 | +0.867 | 2.94 | 0.89 |
| Li10 | 1 | 0.139 0.803 0.003 | 3 | 2.133 | +0.867 | 2.94 | 0.89 |
| Li11 | 1 | 0.559 0.301 0.162 | 3 | 2.132 | +0.868 | 2.90 | 0.89 |
| Li12 | 1 | 0.471 0.299 0.338 | 3 | 2.132 | +0.868 | 2.91 | 0.89 |
| Li13 | 1 | 0.434 0.299 0.417 | 3 | 2.133 | +0.867 | 2.94 | 0.89 |
| Li14 | 1 | 0.101 0.801 0.082 | 3 | 2.133 | +0.867 | 2.94 | 0.89 |
| Li15 | 1 | 0.971 0.800 0.338 | 3 | 2.132 | +0.868 | 2.91 | 0.89 |
| Li16 | 1 | 0.934 0.799 0.417 | 3 | 2.133 | +0.867 | 2.94 | 0.89 |
| Li17 | 1 | 0.601 0.301 0.082 | 3 | 2.133 | +0.867 | 2.94 | 0.89 |
| Li18 | 1 | 0.059 0.800 0.162 | 3 | 2.132 | +0.868 | 2.90 | 0.89 |
| Li19 | 1 | 0.639 0.303 0.003 | 3 | 2.133 | +0.867 | 2.94 | 0.89 |
| Li20 | 1 | 0.891 0.798 0.496 | 3 | 2.133 | +0.867 | 2.94 | 0.89 |
| H1 | 1 | 0.420 0.135 0.783 | 1 | 0.632 | +0.368 | 4.21 | 1.00 |
| H2 | 1 | 0.455 0.634 0.717 | 1 | 0.640 | +0.360 | 4.27 | 1.01 |
| H3 | 1 | 0.077 0.470 0.782 | 1 | 0.644 | +0.356 | 4.28 | 1.01 |
| H4 | 1 | 0.113 0.971 0.717 | 1 | 0.634 | +0.366 | 4.21 | 1.00 |
| H5 | 1 | 0.172 0.469 0.276 | 1 | 0.630 | +0.370 | 3.49 | 0.94 |
| H6 | 1 | 0.699 0.633 0.224 | 1 | 0.636 | +0.364 | 3.55 | 0.95 |
| H7 | 1 | 0.833 0.135 0.275 | 1 | 0.635 | +0.365 | 3.55 | 0.95 |
| H8 | 1 | 0.358 0.970 0.224 | 1 | 0.632 | +0.368 | 3.49 | 0.94 |
| N1 | 1 | 0.293 0.799 0.694 | 5 | 6.601 | -1.601 | 18.34 | 1.64 |
| N2 | 1 | 0.238 0.306 0.805 | 5 | 6.598 | -1.598 | 18.34 | 1.64 |
| N3 | 1 | 0.540 0.801 0.201 | 5 | 6.606 | -1.606 | 17.66 | 1.62 |
| N4 | 1 | 0.991 0.300 0.298 | 5 | 6.610 | -1.610 | 17.69 | 1.62 |
| O1 | 1 | 0.159 0.303 0.963 | 6 | 7.735 | -1.735 | 18.80 | 1.65 |
| O2 | 1 | 0.372 0.798 0.536 | 6 | 7.734 | -1.734 | 18.78 | 1.65 |
| O3 | 1 | 0.833 0.298 0.615 | 6 | 7.728 | -1.728 | 18.70 | 1.65 |
| O4 | 1 | 0.698 0.805 0.884 | 6 | 7.729 | -1.729 | 18.72 | 1.65 |
| O5 | 1 | 0.913 0.299 0.457 | 6 | 7.734 | -1.734 | 18.80 | 1.65 |
| O6 | 1 | 0.620 0.802 0.043 | 6 | 7.734 | -1.734 | 18.80 | 1.65 |
| O7 | 1 | 0.080 0.301 0.122 | 6 | 7.729 | -1.729 | 18.74 | 1.65 |
| O8 | 1 | 0.452 0.799 0.378 | 6 | 7.729 | -1.729 | 18.75 | 1.65 |

For an error bar the charges were found again in r²SCAN with lighter settings: 500 eV, a 3×3×1 mesh, a grid of 48×48×400 points and no rVV10.

```
* Integrated atomic properties
# Integrable properties 1 to 4
# Id   cp   ncp   Name  Z   mult     Volume            Pop             Lap          electrons
  1    1    1      H    1   --   2.80334275E+01  6.22468214E-01 -1.46163054E-02  6.20950932E-01
  2    2    2      H    1   --   2.83739904E+01  6.28153109E-01  7.72198446E-03  6.26644401E-01
  3    3    3      H    1   --   2.83819834E+01  6.28242849E-01  9.56509876E-03  6.26744138E-01
  4    4    4      H    1   --   2.78810610E+01  6.17926625E-01 -1.52925038E-02  6.16385175E-01
  5    5    5      H    1   --   2.30888072E+01  6.16744176E-01 -1.60852218E-02  6.15250619E-01
  6    6    6      H    1   --   2.35501834E+01  6.23752888E-01  9.68959308E-04  6.22284403E-01
  7    7    7      H    1   --   2.36246237E+01  6.25787951E-01  6.13188330E-03  6.24310566E-01
  8    8    8      H    1   --   2.30429516E+01  6.15929441E-01 -1.79355259E-02  6.14437687E-01
  9    9    9      Li   3   --   1.95610274E+01  2.13271929E+00  1.56778933E-02  2.13176481E+00
  10   10   10     Li   3   --   1.95763013E+01  2.13090350E+00  1.10396475E-02  2.13133074E+00
  11   11   11     Li   3   --   1.98401969E+01  2.13088237E+00  5.43446003E-03  2.13232312E+00
  12   12   12     Li   3   --   1.98304451E+01  2.13330206E+00  1.02250841E-02  2.13245203E+00
  13   13   13     Li   3   --   1.95834787E+01  2.13112670E+00  7.88079215E-03  2.13185868E+00
  14   14   14     Li   3   --   1.98532552E+01  2.13095549E+00  7.83133771E-03  2.13242569E+00
  15   15   15     Li   3   --   1.98285989E+01  2.13323669E+00  1.95221167E-02  2.13241048E+00
  16   16   16     Li   3   --   1.95687311E+01  2.13243889E+00  1.16959459E-02  2.13157785E+00
  17   17   17     Li   3   --   1.98287119E+01  2.13145469E+00  1.11770976E-02  2.13226955E+00
  18   18   18     Li   3   --   1.98272570E+01  2.13135771E+00  1.10252409E-02  2.13214314E+00
  19   19   19     Li   3   --   1.96143773E+01  2.13087197E+00  1.09600072E-02  2.13169168E+00
  20   20   20     Li   3   --   1.96415627E+01  2.13040235E+00  1.01235695E-02  2.13115278E+00
  21   21   21     Li   3   --   1.98561188E+01  2.13276424E+00  1.05150828E-02  2.13235524E+00
  22   22   22     Li   3   --   1.98484672E+01  2.13238452E+00  1.23195004E-02  2.13234914E+00
  23   23   23     Li   3   --   1.96348019E+01  2.13070795E+00  1.12249704E-02  2.13133101E+00
  24   24   24     Li   3   --   1.98480469E+01  2.13247886E+00  1.28212526E-02  2.13221870E+00
  25   25   25     Li   3   --   1.98597364E+01  2.13234696E+00  1.03638813E-02  2.13241666E+00
  26   26   26     Li   3   --   1.96074490E+01  2.13058816E+00  1.07996043E-02  2.13152424E+00
  27   27   27     Li   3   --   1.98331510E+01  2.13151132E+00  9.35059478E-03  2.13224651E+00
  28   28   28     Li   3   --   1.98296428E+01  2.13140501E+00  9.77648074E-03  2.13227750E+00
  29   29   29     N    7   --   1.24745176E+02  8.62906302E+00 -1.44271043E-03  6.63163571E+00
  30   30   30     N    7   --   1.24688273E+02  8.61382086E+00 -2.13377096E-03  6.62718305E+00
  31   31   31     N    7   --   1.20090823E+02  8.60804427E+00  8.54406282E-04  6.63818416E+00
  32   32   32     N    7   --   1.20108614E+02  8.60633040E+00 -2.28127387E-03  6.63516925E+00
  33   33   33     O    8   --   1.26854682E+02  9.67386330E+00 -6.91106579E-03  7.73557297E+00
  34   34   34     O    8   --   1.26778831E+02  9.70818046E+00 -2.55326103E-02  7.73559478E+00
  35   35   35     O    8   --   1.26169470E+02  9.79840628E+00 -3.60503482E-02  7.72936764E+00
  36   36   36     O    8   --   1.26306541E+02  9.67671866E+00 -1.26786873E-02  7.72937951E+00
  37   37   37     O    8   --   1.26813889E+02  9.72081248E+00 -1.89268250E-02  7.73525991E+00
  38   38   38     O    8   --   1.26862744E+02  9.72544502E+00 -3.10927012E-02  7.73557548E+00
  39   39   39     O    8   --   1.26457618E+02  9.70151267E+00 -2.10932034E-02  7.72958234E+00
  40   40   40     O    8   --   1.26572241E+02  9.72127517E+00 -2.29341385E-02  7.73036226E+00
------------------------------------------------------------------------------------------------
  Sum                            2.10329729E+03  1.59796317E+02 -5.48682627E-13  1.35999995E+02
```

critic2 took 5.2 s, reading the grids included, with 16 threads (Intel(R) Xeon(R) Processor).

Then they were found with those settings in the hybrid HSE06.

```
       N       E                     dE             d eps       ncg     rms          rms(c)
DAV:   1    -0.257913282398E+03   -0.25791E+03   -0.14082E+00  1024   0.635E+00    0.216E+00
DAV:   2    -0.257919807443E+03   -0.65250E-02   -0.39661E-02  1392   0.111E+00    0.160E+00
DAV:   3    -0.257916795326E+03    0.30121E-02   -0.52443E-03  1280   0.395E-01    0.108E+00
DAV:   4    -0.257916493671E+03    0.30166E-03   -0.23707E-03  1280   0.244E-01    0.721E-01
DAV:   5    -0.257916403523E+03    0.90147E-04   -0.22298E-04   736   0.103E-01    0.524E-01
DAV:   6    -0.257916302970E+03    0.10055E-03   -0.17251E-04   720   0.727E-02    0.386E-01
DAV:   7    -0.257916239711E+03    0.63259E-04   -0.76572E-05   720   0.602E-02    0.289E-01
DAV:   8    -0.257916200357E+03    0.39354E-04   -0.79272E-05   752   0.423E-02    0.217E-01
DAV:   9    -0.257916174653E+03    0.25704E-04   -0.41143E-05   736   0.417E-02    0.164E-01
DAV:  10    -0.257916155307E+03    0.19346E-04   -0.30901E-05   720   0.306E-02    0.124E-01
DAV:  11    -0.257916140034E+03    0.15273E-04   -0.17630E-05   624   0.324E-02    0.938E-02
DAV:  12    -0.257916127507E+03    0.12528E-04   -0.15972E-05   624   0.231E-02    0.716E-02
DAV:  13    -0.257916117292E+03    0.10214E-04   -0.93128E-06   672   0.234E-02    0.538E-02
DAV:  14    -0.257916108738E+03    0.85540E-05   -0.82511E-06   656   0.184E-02
   1 F= -.25791611E+03 E0= -.25791611E+03  d E =-.106460E-41
```

```
* Integrated atomic properties
# Integrable properties 1 to 4
# Id   cp   ncp   Name  Z   mult     Volume            Pop             Lap          electrons
  1    1    1      H    1   --   2.79573621E+01  6.20303442E-01 -1.42573857E-02  6.19027574E-01
  2    2    2      H    1   --   2.83006765E+01  6.25982014E-01  7.70589827E-03  6.24723031E-01
  3    3    3      H    1   --   2.83125858E+01  6.26215133E-01  9.72327275E-03  6.24959393E-01
  4    4    4      H    1   --   2.78084041E+01  6.15815617E-01 -1.52653613E-02  6.14521755E-01
  5    5    5      H    1   --   2.29847468E+01  6.14327310E-01 -1.65706035E-02  6.12956678E-01
  6    6    6      H    1   --   2.34535441E+01  6.21473549E-01  9.79659858E-04  6.20131648E-01
  7    7    7      H    1   --   2.35249002E+01  6.23349870E-01  6.14083232E-03  6.21998242E-01
  8    8    8      H    1   --   2.29425040E+01  6.13638421E-01 -1.81370067E-02  6.12270740E-01
  9    9    9      Li   3   --   1.97957724E+01  2.13822178E+00  1.44584351E-02  2.13720558E+00
  10   10   10     Li   3   --   1.98140213E+01  2.13649247E+00  1.05209384E-02  2.13685094E+00
  11   11   11     Li   3   --   2.00851597E+01  2.13578423E+00  5.17721505E-03  2.13709756E+00
  12   12   12     Li   3   --   2.00757664E+01  2.13821787E+00  9.12739994E-03  2.13724340E+00
  13   13   13     Li   3   --   1.98171152E+01  2.13660966E+00  7.52257794E-03  2.13727554E+00
  14   14   14     Li   3   --   2.00959077E+01  2.13576959E+00  7.41791031E-03  2.13711438E+00
  15   15   15     Li   3   --   2.00717839E+01  2.13810845E+00  1.79978109E-02  2.13715803E+00
  16   16   16     Li   3   --   1.98009653E+01  2.13793232E+00  1.09015284E-02  2.13700762E+00
  17   17   17     Li   3   --   2.00754296E+01  2.13640215E+00  1.03089853E-02  2.13708406E+00
  18   18   18     Li   3   --   2.00755110E+01  2.13634575E+00  1.04608228E-02  2.13700502E+00
  19   19   19     Li   3   --   1.98511603E+01  2.13634312E+00  1.00880185E-02  2.13708727E+00
  20   20   20     Li   3   --   1.98788834E+01  2.13596666E+00  9.56944078E-03  2.13663525E+00
  21   21   21     Li   3   --   2.01006360E+01  2.13768388E+00  9.75370752E-03  2.13713021E+00
  22   22   22     Li   3   --   2.00919230E+01  2.13726451E+00  1.18294767E-02  2.13708829E+00
  23   23   23     Li   3   --   1.98750670E+01  2.13628324E+00  1.07674067E-02  2.13682743E+00
  24   24   24     Li   3   --   2.00931232E+01  2.13740291E+00  1.21593496E-02  2.13699683E+00
  25   25   25     Li   3   --   2.01018062E+01  2.13719534E+00  9.80304455E-03  2.13712263E+00
  26   26   26     Li   3   --   1.98435013E+01  2.13606204E+00  9.85137578E-03  2.13691934E+00
  27   27   27     Li   3   --   2.00748098E+01  2.13641025E+00  8.82875817E-03  2.13701883E+00
  28   28   28     Li   3   --   2.00730579E+01  2.13628313E+00  8.73250128E-03  2.13702349E+00
  29   29   29     N    7   --   1.24736741E+02  8.62623949E+00 -1.42587895E-03  6.62962365E+00
  30   30   30     N    7   --   1.24671624E+02  8.61082642E+00 -1.63236406E-03  6.62501669E+00
  31   31   31     N    7   --   1.20117807E+02  8.60562620E+00  1.30501204E-03  6.63651150E+00
  32   32   32     N    7   --   1.20141983E+02  8.60418712E+00 -2.14927136E-03  6.63376120E+00
  33   33   33     O    8   --   1.26338079E+02  9.66433393E+00 -6.44093996E-03  7.72525982E+00
  34   34   34     O    8   --   1.26261329E+02  9.69862422E+00 -2.29507220E-02  7.72528472E+00
  35   35   35     O    8   --   1.25637713E+02  9.78932900E+00 -3.35231574E-02  7.72029147E+00
  36   36   36     O    8   --   1.25781049E+02  9.66778591E+00 -1.23679276E-02  7.72041742E+00
  37   37   37     O    8   --   1.26309630E+02  9.71123249E+00 -1.75526106E-02  7.72508837E+00
  38   38   38     O    8   --   1.26349020E+02  9.71578872E+00 -3.10510738E-02  7.72531963E+00
  39   39   39     O    8   --   1.25939641E+02  9.69254058E+00 -1.72779395E-02  7.72073028E+00
  40   40   40     O    8   --   1.26036549E+02  9.71203229E+00 -2.05291367E-02  7.72120902E+00
------------------------------------------------------------------------------------------------
  Sum                            2.10329729E+03  1.59796431E+02 -8.95748753E-13  1.35999995E+02
```

The error bar is the root of the sum of the squares of the two changes in each element's mean. It covers the settings and the choice between these two functionals, and not the choice of how to divide space.

| Element | First run (e) | Lighter settings (e) | HSE06 (e) | ± |
| --- | --- | --- | --- | --- |
| Li | +0.867 | +0.868 | +0.863 | 0.005 |
| H | +0.365 | +0.379 | +0.381 | 0.015 |
| N | -1.604 | -1.633 | -1.631 | 0.029 |
| O | -1.732 | -1.733 | -1.723 | 0.010 |

Hirshfeld's rule divides space otherwise. It shares the density at each point among the atoms in proportion to their free, neutral densities, and usually gives smaller charges. Here it was applied to the smooth valence density of the first run.

```
* Integrated atomic properties
# Integrable properties 1 to 4
# Id   cp   ncp   Name  Z   mult     Volume            Pop             Lap          electrons
  1    1    1      H    1   --   3.43431954E+01  9.04683719E-01  8.90582426E-01  9.01013969E-01
  2    2    2      H    1   --   3.43766994E+01  9.04410674E-01  8.90231243E-01  9.00713939E-01
  3    3    3      H    1   --   3.43887496E+01  9.04438844E-01  8.89781051E-01  9.00732855E-01
  4    4    4      H    1   --   3.43329529E+01  9.04634110E-01  8.90793936E-01  9.00968129E-01
  5    5    5      H    1   --   3.01129915E+01  9.05826285E-01  8.98750913E-01  9.02163964E-01
  6    6    6      H    1   --   3.01113567E+01  9.05820204E-01  8.98132539E-01  9.02122494E-01
  7    7    7      H    1   --   3.01145344E+01  9.05667070E-01  8.97570239E-01  9.01976178E-01
  8    8    8      H    1   --   3.01176960E+01  9.05990334E-01  8.99557406E-01  9.02332034E-01
  9    9    9      Li   3   --   5.88224161E+01  2.81138346E+00  1.32667636E+00  2.80029365E+00
  10   10   10     Li   3   --   5.89714473E+01  2.80988581E+00  1.32432084E+00  2.79954524E+00
  11   11   11     Li   3   --   5.44810606E+01  2.80696531E+00  1.54064587E+00  2.79904127E+00
  12   12   12     Li   3   --   5.44207246E+01  2.80677234E+00  1.54228696E+00  2.79910847E+00
  13   13   13     Li   3   --   5.88818423E+01  2.81074557E+00  1.32539027E+00  2.80033269E+00
  14   14   14     Li   3   --   5.44867931E+01  2.80688766E+00  1.54049699E+00  2.79900034E+00
  15   15   15     Li   3   --   5.44222590E+01  2.80682232E+00  1.54221336E+00  2.79910960E+00
  16   16   16     Li   3   --   5.89358255E+01  2.81102752E+00  1.32509025E+00  2.79963711E+00
  17   17   17     Li   3   --   5.41032885E+01  2.80200744E+00  1.53284677E+00  2.79464242E+00
  18   18   18     Li   3   --   5.41320950E+01  2.80178437E+00  1.53223500E+00  2.79459418E+00
  19   19   19     Li   3   --   5.70412963E+01  2.81196364E+00  1.33024869E+00  2.80168097E+00
  20   20   20     Li   3   --   5.70984761E+01  2.81201746E+00  1.32972965E+00  2.80123621E+00
  21   21   21     Li   3   --   5.44859262E+01  2.80781692E+00  1.54078816E+00  2.79909830E+00
  22   22   22     Li   3   --   5.44653504E+01  2.80852951E+00  1.54081575E+00  2.79907860E+00
  23   23   23     Li   3   --   5.71335370E+01  2.81271241E+00  1.32898147E+00  2.80143724E+00
  24   24   24     Li   3   --   5.44907357E+01  2.80744036E+00  1.54091304E+00  2.79908615E+00
  25   25   25     Li   3   --   5.44680967E+01  2.80845888E+00  1.54071787E+00  2.79905549E+00
  26   26   26     Li   3   --   5.70142000E+01  2.81178159E+00  1.33021238E+00  2.80151129E+00
  27   27   27     Li   3   --   5.41298977E+01  2.80180985E+00  1.53233001E+00  2.79461185E+00
  28   28   28     Li   3   --   5.41053008E+01  2.80203564E+00  1.53273651E+00  2.79463269E+00
  29   29   29     N    7   --   6.57952572E+01  7.32728329E+00 -2.98710874E+00  5.36009063E+00
  30   30   30     N    7   --   6.58153010E+01  7.33237799E+00 -2.98760146E+00  5.36007609E+00
  31   31   31     N    7   --   6.39506428E+01  7.34014583E+00 -3.01272705E+00  5.35480369E+00
  32   32   32     N    7   --   6.39760620E+01  7.33589441E+00 -3.01377650E+00  5.35423578E+00
  33   33   33     O    8   --   5.83728073E+01  8.38658596E+00 -3.05735639E+00  6.41277055E+00
  34   34   34     O    8   --   5.83431579E+01  8.37697212E+00 -3.05618491E+00  6.41280673E+00
  35   35   35     O    8   --   5.90358442E+01  8.50248747E+00 -3.00463105E+00  6.43286697E+00
  36   36   36     O    8   --   5.90675376E+01  8.42252097E+00 -2.99782209E+00  6.43292795E+00
  37   37   37     O    8   --   5.83775804E+01  8.44016938E+00 -3.06132400E+00  6.41270283E+00
  38   38   38     O    8   --   5.83759676E+01  8.40634033E+00 -3.05806646E+00  6.41279793E+00
  39   39   39     O    8   --   5.90877247E+01  8.45100871E+00 -3.00095756E+00  6.43247797E+00
  40   40   40     O    8   --   5.91106601E+01  8.41394468E+00 -2.99751975E+00  6.43268531E+00
------------------------------------------------------------------------------------------------
  Sum                            2.10329729E+03  1.60136050E+02 -3.36308759E-12  1.36000000E+02
```

critic2 took 49.1 s, reading the grids included, with 16 threads (Intel(R) Xeon(R) Processor @ 2.80GHz).

| Element | Valence | Mean N | Hirshfeld charge (e) | Bader charge (e) |
| --- | --- | --- | --- | --- |
| Li | 3 | 2.799 | +0.201 | +0.867 |
| H | 1 | 0.901 | +0.099 | +0.365 |
| N | 5 | 5.357 | -0.357 | -1.604 |
| O | 6 | 6.423 | -0.423 | -1.732 |

The nominal charges are oxidation states that were assumed with the composition, and not calculated, so they need not be this structure's. Against them the mean Bader charges are Li +0.87 for +1 (87%), H +0.36 for +1 (36%), N -1.60 for -3 (53%) and O -1.73 for -2 (87%).

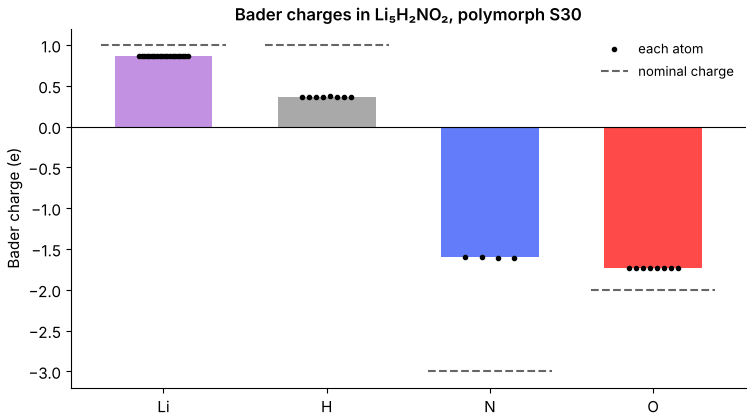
The Bader charge of each atom (dots) and each element's mean (bars), with the assumed nominal charges (dashed).

Neighbours are pairs with no third atom in the sphere that they span, and within 1.2 times either atom's nearest distance, with each distance scaled by the two covalent radii. A contact with under a fifth of the density of the densest one between the same elements is left out, as is one whose line dips twice. Along each pair's straight line the density of all electrons was interpolated, and its least value found. That lies close to the bond critical point of an unbent bond. It is low where closed shells touch, and higher where electrons are shared. Its place divides the distance into two radii.

| Pair | Distance (Å) | In the cell | Least density (e/Å³) | First radius (Å) | Second radius (Å) |
| --- | --- | --- | --- | --- | --- |
| H1–N2 | 1.020 | 1 | 2.249 | 0.27 | 0.75 |
| H2–N1 | 1.020 | 1 | 2.249 | 0.27 | 0.75 |
| H3–N2 | 1.020 | 1 | 2.248 | 0.27 | 0.75 |
| H4–N1 | 1.020 | 1 | 2.248 | 0.27 | 0.75 |
| H5–N4 | 1.021 | 1 | 2.243 | 0.27 | 0.76 |
| H6–N3 | 1.021 | 1 | 2.246 | 0.27 | 0.76 |
| H7–N4 | 1.021 | 1 | 2.244 | 0.27 | 0.76 |
| H8–N3 | 1.021 | 1 | 2.245 | 0.27 | 0.76 |
| Li1–N1 | 2.001 | 1 | 0.204 | 0.74 | 1.26 |
| Li5–N2 | 2.001 | 1 | 0.205 | 0.74 | 1.26 |
| Li8–N1 | 2.001 | 1 | 0.203 | 0.74 | 1.26 |
| Li1–N1 | 2.002 | 1 | 0.203 | 0.74 | 1.26 |
| Li2–N2 | 2.002 | 1 | 0.202 | 0.74 | 1.26 |
| Li5–N2 | 2.002 | 1 | 0.204 | 0.74 | 1.26 |
| Li8–N1 | 2.003 | 1 | 0.203 | 0.74 | 1.26 |
| Li2–N2 | 2.004 | 1 | 0.202 | 0.74 | 1.26 |
| Li11–N3 | 2.004 | 2 | 0.203 | 0.74 | 1.26 |
| Li15–N4 | 2.004 | 1 | 0.202 | 0.74 | 1.26 |
| Li18–N3 | 2.004 | 2 | 0.202 | 0.74 | 1.26 |
| Li12–N4 | 2.005 | 1 | 0.201 | 0.74 | 1.26 |
| Li15–N4 | 2.006 | 1 | 0.201 | 0.74 | 1.26 |
| Li12–N4 | 2.007 | 1 | 0.200 | 0.74 | 1.26 |
| Li13–O5 | 1.996 | 1 | 0.196 | 0.74 | 1.26 |
| Li16–O8 | 1.996 | 1 | 0.195 | 0.74 | 1.26 |
| Li4–O2 | 1.997 | 1 | 0.195 | 0.74 | 1.26 |
| Li9–O5 | 1.997 | 1 | 0.195 | 0.74 | 1.26 |
| Li20–O2 | 1.997 | 1 | 0.195 | 0.74 | 1.26 |
| Li2–O4 | 1.998 | 1 | 0.195 | 0.74 | 1.26 |
| Li4–O3 | 1.998 | 1 | 0.194 | 0.74 | 1.26 |
| Li10–O6 | 1.998 | 1 | 0.194 | 0.74 | 1.26 |
| Li17–O7 | 1.998 | 1 | 0.194 | 0.74 | 1.26 |
| Li3–O1 | 1.999 | 1 | 0.194 | 0.74 | 1.26 |
| Li7–O3 | 1.999 | 1 | 0.194 | 0.74 | 1.26 |
| Li7–O2 | 1.999 | 1 | 0.194 | 0.74 | 1.26 |
| Li14–O6 | 1.999 | 1 | 0.194 | 0.74 | 1.26 |
| Li3–O1 | 2.000 | 1 | 0.194 | 0.74 | 1.26 |
| Li6–O4 | 2.000 | 1 | 0.194 | 0.74 | 1.26 |
| Li7–O3 | 2.000 | 1 | 0.194 | 0.74 | 1.26 |
| Li8–O3 | 2.000 | 1 | 0.194 | 0.74 | 1.26 |
| Li19–O1 | 2.000 | 2 | 0.193 | 0.74 | 1.26 |
| Li1–O3 | 2.001 | 1 | 0.193 | 0.74 | 1.26 |
| Li3–O4 | 2.001 | 1 | 0.193 | 0.74 | 1.26 |
| Li6–O4 | 2.001 | 1 | 0.193 | 0.74 | 1.26 |
| Li9–O2 | 2.001 | 1 | 0.193 | 0.74 | 1.26 |
| Li10–O6 | 2.001 | 1 | 0.193 | 0.74 | 1.26 |
| Li17–O6 | 2.001 | 1 | 0.193 | 0.74 | 1.26 |
| Li19–O6 | 2.001 | 1 | 0.193 | 0.74 | 1.26 |
| Li20–O5 | 2.001 | 1 | 0.193 | 0.74 | 1.26 |
| Li4–O2 | 2.002 | 1 | 0.193 | 0.74 | 1.26 |
| Li6–O1 | 2.002 | 1 | 0.193 | 0.74 | 1.26 |
| Li9–O2 | 2.002 | 1 | 0.193 | 0.74 | 1.26 |
| Li10–O1 | 2.002 | 1 | 0.192 | 0.74 | 1.26 |
| Li11–O7 | 2.002 | 1 | 0.193 | 0.74 | 1.26 |
| Li14–O7 | 2.002 | 2 | 0.193 | 0.74 | 1.26 |
| Li15–O8 | 2.002 | 1 | 0.193 | 0.74 | 1.26 |
| Li5–O4 | 2.003 | 1 | 0.192 | 0.74 | 1.26 |
| Li6–O1 | 2.003 | 1 | 0.192 | 0.74 | 1.26 |
| Li13–O8 | 2.003 | 1 | 0.192 | 0.74 | 1.26 |
| Li16–O5 | 2.003 | 1 | 0.192 | 0.74 | 1.26 |
| Li16–O8 | 2.003 | 1 | 0.192 | 0.74 | 1.26 |
| Li17–O7 | 2.003 | 1 | 0.192 | 0.74 | 1.26 |
| Li20–O5 | 2.003 | 1 | 0.192 | 0.74 | 1.26 |
| Li20–O2 | 2.003 | 1 | 0.192 | 0.74 | 1.26 |
| Li1–O3 | 2.004 | 1 | 0.192 | 0.74 | 1.26 |
| Li5–O4 | 2.004 | 1 | 0.192 | 0.74 | 1.26 |
| Li7–O2 | 2.004 | 1 | 0.192 | 0.74 | 1.26 |
| Li8–O3 | 2.004 | 1 | 0.192 | 0.74 | 1.26 |
| Li10–O1 | 2.004 | 1 | 0.192 | 0.74 | 1.26 |
| Li12–O8 | 2.004 | 1 | 0.192 | 0.74 | 1.26 |
| Li13–O5 | 2.004 | 1 | 0.192 | 0.74 | 1.26 |
| Li14–O6 | 2.004 | 1 | 0.192 | 0.74 | 1.26 |
| Li16–O5 | 2.004 | 1 | 0.192 | 0.74 | 1.26 |
| Li17–O6 | 2.004 | 1 | 0.192 | 0.74 | 1.26 |
| Li18–O7 | 2.004 | 1 | 0.192 | 0.74 | 1.26 |
| Li19–O6 | 2.004 | 1 | 0.192 | 0.74 | 1.26 |
| Li4–O3 | 2.005 | 1 | 0.191 | 0.74 | 1.26 |
| Li9–O5 | 2.005 | 1 | 0.191 | 0.74 | 1.26 |
| Li12–O8 | 2.005 | 1 | 0.192 | 0.74 | 1.26 |
| Li13–O8 | 2.005 | 1 | 0.191 | 0.74 | 1.26 |
| Li18–O7 | 2.005 | 1 | 0.191 | 0.74 | 1.26 |
| Li2–O4 | 2.006 | 1 | 0.191 | 0.74 | 1.26 |
| Li3–O4 | 2.006 | 1 | 0.191 | 0.74 | 1.26 |
| Li11–O7 | 2.008 | 1 | 0.190 | 0.74 | 1.27 |
| Li15–O8 | 2.010 | 1 | 0.189 | 0.74 | 1.27 |
| Li7–Li9 | 2.276 | 1 | 0.075 | 1.14 | 1.14 |
| Li20–Li4 | 2.276 | 1 | 0.075 | 1.14 | 1.14 |
| Li4–Li8 | 2.277 | 1 | 0.075 | 1.16 | 1.12 |
| Li19–Li3 | 2.277 | 1 | 0.075 | 1.16 | 1.12 |
| Li10–Li14 | 2.278 | 1 | 0.075 | 1.16 | 1.12 |
| Li13–Li9 | 2.278 | 1 | 0.075 | 1.14 | 1.14 |
| Li17–Li19 | 2.278 | 1 | 0.075 | 1.12 | 1.16 |
| Li2–Li3 | 2.279 | 1 | 0.075 | 1.12 | 1.16 |
| Li10–Li6 | 2.280 | 1 | 0.075 | 1.14 | 1.14 |
| Li16–Li20 | 2.280 | 1 | 0.075 | 1.14 | 1.14 |
| Li1–Li7 | 2.281 | 1 | 0.075 | 1.12 | 1.16 |
| Li14–Li18 | 2.281 | 1 | 0.075 | 1.16 | 1.12 |
| Li5–Li6 | 2.284 | 1 | 0.075 | 1.12 | 1.16 |
| Li12–Li13 | 2.284 | 1 | 0.075 | 1.14 | 1.14 |
| Li11–Li17 | 2.287 | 1 | 0.075 | 1.12 | 1.17 |
| Li15–Li16 | 2.287 | 1 | 0.075 | 1.12 | 1.17 |
| Li1–Li8 | 2.316 | 1 | 0.086 | 1.25 | 1.07 |
| Li12–Li15 | 2.316 | 1 | 0.072 | 1.16 | 1.16 |
| Li3–Li6 | 2.317 | 1 | 0.076 | 1.16 | 1.16 |
| Li4–Li7 | 2.317 | 1 | 0.077 | 1.18 | 1.14 |
| Li11–Li18 | 2.317 | 1 | 0.086 | 1.25 | 1.07 |
| Li13–Li16 | 2.317 | 1 | 0.076 | 1.18 | 1.14 |
| Li14–Li17 | 2.317 | 1 | 0.076 | 1.18 | 1.14 |
| Li20–Li9 | 2.317 | 1 | 0.076 | 1.18 | 1.14 |
| Li2–Li5 | 2.318 | 2 | 0.086 | 1.07 | 1.25 |
| Li3–Li6 | 2.318 | 1 | 0.076 | 1.16 | 1.16 |
| Li10–Li19 | 2.318 | 2 | 0.076 | 1.16 | 1.16 |
| Li13–Li16 | 2.318 | 1 | 0.076 | 1.14 | 1.18 |
| Li14–Li17 | 2.318 | 1 | 0.076 | 1.14 | 1.18 |
| Li20–Li9 | 2.318 | 1 | 0.076 | 1.14 | 1.18 |
| Li1–Li8 | 2.319 | 1 | 0.086 | 1.25 | 1.07 |
| Li4–Li7 | 2.319 | 1 | 0.076 | 1.14 | 1.18 |
| Li11–Li18 | 2.319 | 1 | 0.086 | 1.07 | 1.25 |
| Li12–Li15 | 2.320 | 1 | 0.072 | 1.16 | 1.16 |
| Li2–Li5 | 2.334 | 1 | 0.073 | 1.17 | 1.17 |
| Li4–Li7 | 2.335 | 1 | 0.077 | 1.14 | 1.19 |
| Li1–Li8 | 2.336 | 1 | 0.073 | 1.17 | 1.17 |
| Li3–Li6 | 2.336 | 1 | 0.077 | 1.17 | 1.17 |
| Li10–Li19 | 2.336 | 1 | 0.077 | 1.17 | 1.17 |
| Li12–Li15 | 2.336 | 1 | 0.086 | 1.05 | 1.28 |
| Li13–Li16 | 2.336 | 1 | 0.077 | 1.19 | 1.14 |
| Li14–Li17 | 2.336 | 1 | 0.077 | 1.19 | 1.14 |
| Li20–Li9 | 2.336 | 1 | 0.077 | 1.21 | 1.12 |
| Li1–Li8 | 2.337 | 1 | 0.074 | 1.19 | 1.15 |
| Li3–Li6 | 2.337 | 1 | 0.077 | 1.19 | 1.15 |
| Li10–Li19 | 2.337 | 1 | 0.077 | 1.17 | 1.17 |
| Li11–Li18 | 2.337 | 2 | 0.073 | 1.17 | 1.17 |
| Li12–Li15 | 2.337 | 1 | 0.086 | 1.29 | 1.05 |
| Li13–Li16 | 2.337 | 1 | 0.077 | 1.15 | 1.19 |
| Li14–Li17 | 2.337 | 1 | 0.077 | 1.15 | 1.19 |
| Li20–Li9 | 2.337 | 1 | 0.077 | 1.12 | 1.22 |
| Li4–Li7 | 2.338 | 1 | 0.077 | 1.19 | 1.15 |
| Li2–Li5 | 2.339 | 1 | 0.073 | 1.15 | 1.19 |

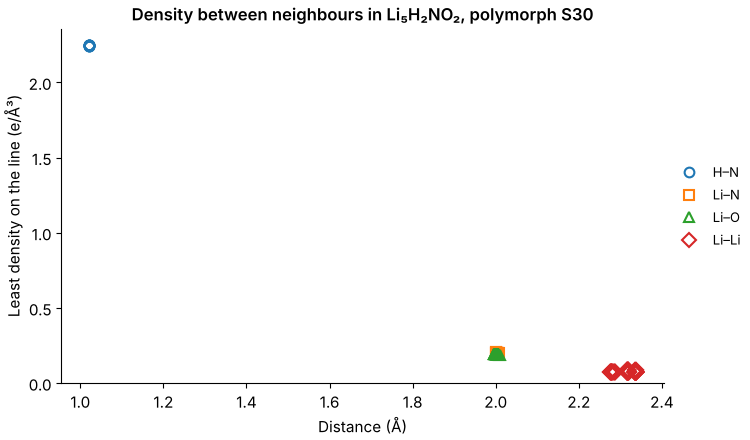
The least electron density on the straight line between each pair of neighbours, against their distance.

This is the density in e/Å³ along the densest contact of each pair of elements, against the share of the way from the first atom to the second.

| Share | H–N, 1.02 Å | Li–N, 2.00 Å | Li–O, 2.00 Å | Li–Li, 2.32 Å |
| --- | --- | --- | --- | --- |
| 0.15 | 2.39 | 3.8 | 3.82 | 2.36 |
| 0.20 | 2.29 | 1.44 | 1.45 | 0.796 |
| 0.25 | 2.25 | 0.599 | 0.602 | 0.301 |
| 0.30 | 2.27 | 0.298 | 0.295 | 0.144 |
| 0.35 | 2.33 | 0.209 | 0.202 | 0.0987 |
| 0.40 | 2.43 | 0.217 | 0.206 | 0.0881 |
| 0.45 | 2.57 | 0.277 | 0.264 | 0.0865 |
| 0.50 | 2.75 | 0.38 | 0.369 | 0.0866 |
| 0.55 | 2.96 | 0.537 | 0.537 | 0.0865 |
| 0.60 | 3.2 | 0.777 | 0.808 | 0.0881 |
| 0.65 | 3.5 | 1.14 | 1.25 | 0.0987 |
| 0.70 | 4.01 | 1.64 | 1.95 | 0.144 |
| 0.75 | 5.44 | 2.33 | 3.02 | 0.301 |
| 0.80 | 10.5 | 3.17 | 4.54 | 0.796 |
| 0.85 | 29.3 | 4.35 | 6.49 | 2.36 |

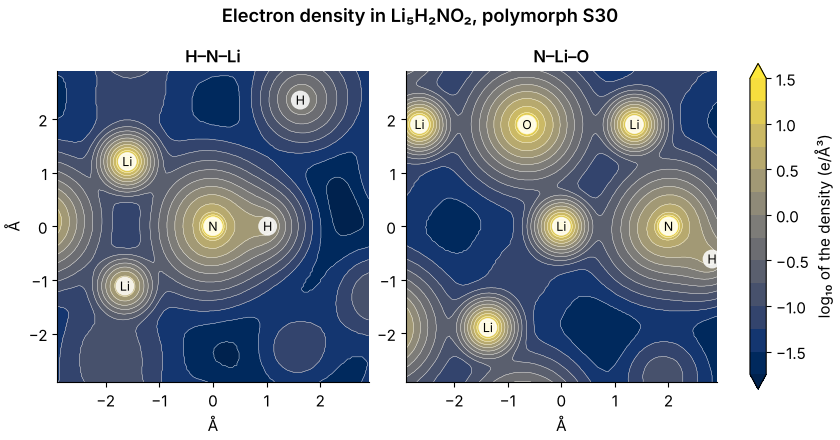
The density of all electrons in planes through H–N–Li and N–Li–O, with contours a quarter of a decade apart. Atoms within 0.35 Å of a plane are labelled.

The electron localisation function, ELF, is near 1 where electrons pair, 0.5 in a uniform gas, and near 0 between closed shells. It was found from the smooth valence orbitals on a grid of 20×20×180 points, so it is only qualitative near a nucleus, and means nothing inside the cores. These are its values along the same lines.

| Share | H–N | Li–N | Li–O | Li–Li |
| --- | --- | --- | --- | --- |
| 0.25 | 0.98 | 0.44 | 0.46 | 0.19 |
| 0.30 | 0.97 | 0.03 | 0.11 | 0.02 |
| 0.35 | 0.95 | 0.00 | 0.03 | 0.02 |
| 0.40 | 0.93 | 0.11 | 0.09 | 0.03 |
| 0.45 | 0.90 | 0.39 | 0.30 | 0.05 |
| 0.50 | 0.85 | 0.68 | 0.58 | 0.06 |
| 0.55 | 0.78 | 0.81 | 0.74 | 0.05 |
| 0.60 | 0.69 | 0.85 | 0.80 | 0.03 |
| 0.65 | 0.57 | 0.86 | 0.83 | 0.02 |
| 0.70 | 0.43 | 0.85 | 0.84 | 0.02 |
| 0.75 | 0.29 | 0.81 | 0.82 | 0.24 |

| Pair | Mean ELF where the density is least |
| --- | --- |
| H–N | 0.98 |
| Li–N | 0.03 |
| Li–O | 0.02 |
| Li–Li | 0.04 |

Its maxima above 0.6 that lie over 0.45 Å from every nucleus mark bonding pairs, lone pairs, or the closed outer shell of an anion or a cation. One this close to a heavy atom can lie inside its core. In a void with almost no density the function is unreliable. Those over 0.5 Å beyond the nearest atom's covalent radius aren't listed. This is the highest beside each site.

| Nearest site | ELF | Fractional position | Distance (Å) | Next nearest | Its distance (Å) |
| --- | --- | --- | --- | --- | --- |
| N2 | 0.92 | 0.350 0.450 0.817 | 0.70 | H3 | 1.38 |
| N1 | 0.92 | 0.150 0.650 0.683 | 0.76 | H4 | 1.43 |
| N4 | 0.92 | 0.850 0.450 0.311 | 0.76 | H5 | 1.43 |
| N3 | 0.92 | 0.400 0.650 0.189 | 0.78 | H6 | 1.45 |
| O4 | 0.84 | 0.700 0.650 0.872 | 0.62 | Li2 | 1.38 |
| O6 | 0.84 | 0.600 0.950 0.056 | 0.61 | Li17 | 1.39 |
| O8 | 0.84 | 0.400 0.950 0.389 | 0.61 | Li13 | 1.42 |
| O3 | 0.84 | 0.800 0.450 0.628 | 0.63 | Li8 | 1.39 |
| O5 | 0.84 | 0.900 0.150 0.444 | 0.61 | Li16 | 1.40 |
| O2 | 0.84 | 0.400 0.650 0.522 | 0.63 | Li9 | 1.38 |
| O7 | 0.84 | 0.200 0.350 0.106 | 0.62 | Li17 | 1.45 |
| O1 | 0.84 | 0.150 0.450 0.978 | 0.64 | Li10 | 1.37 |

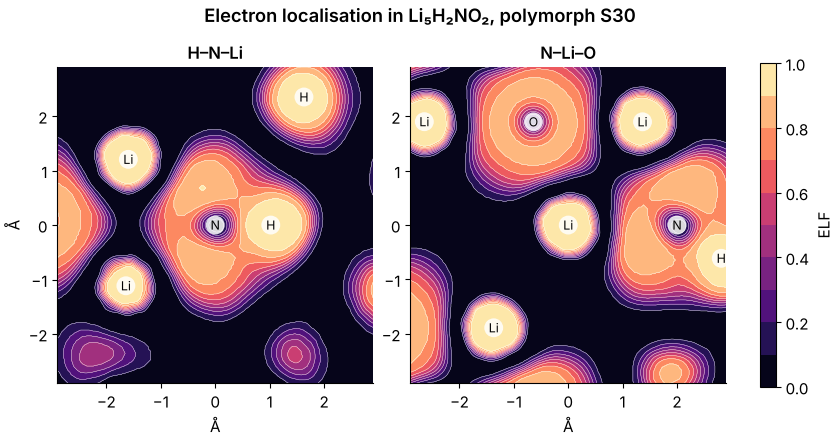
The electron localisation function of the valence electrons in planes through H–N–Li and N–Li–O. Atoms within 0.35 Å of a plane are labelled, and values inside their cores mean nothing. Any specks or ragged edges where the density is low are numerical noise.

VASP averages an electron's electrostatic energy in the smooth density over a small sphere round each nucleus. Between atoms of one element, a lower energy tends to bind the core electrons more tightly. It isn't a core level, which also feels exchange and correlation, and the true shape of the atom's own shells inside its sphere. So calculated core levels can split by more or less. These are VASP's values in eV, with the atoms in order of atomic number.

```
 average (electrostatic) potential at core
       1 -36.4929       2 -36.4843       3 -36.4795       4 -36.4941       5 -36.5053
       6 -36.4976       7 -36.5033       8 -36.4985       9 -42.0287      10 -42.0577
      11 -42.0442      12 -42.0456      13 -42.0273      14 -42.0413      15 -42.0421
      16 -42.0512      17 -42.0500      18 -42.0459      19 -42.0551      20 -42.0895
      21 -42.0491      22 -42.0468      23 -42.0775      24 -42.0481      25 -42.0433
      26 -42.0681      27 -42.0477      28 -42.0476      29-123.2653      30-123.2629
      31-123.2587      32-123.2668      33-120.6084      34-120.6140      35-120.6178
      36-120.6135      37-120.6175      38-120.6140      39-120.6260      40-120.6297
```

| Site | Energy at the core (eV) | Below the element's mean (eV) | Madelung potential of the Bader charges (V) | Of the nominal charges (V) |
| --- | --- | --- | --- | --- |
| Li1 | -42.029 | -0.02 | -10.75 | -13.89 |
| Li2 | -42.058 | +0.01 | -10.72 | -13.89 |
| Li3 | -42.044 | -0.01 | -10.49 | -14.25 |
| Li4 | -42.046 | 0.00 | -10.52 | -14.25 |
| Li5 | -42.027 | -0.02 | -10.73 | -13.89 |
| Li6 | -42.041 | -0.01 | -10.50 | -14.26 |
| Li7 | -42.042 | -0.01 | -10.53 | -14.26 |
| Li8 | -42.051 | 0.00 | -10.74 | -13.89 |
| Li9 | -42.050 | 0.00 | -10.52 | -14.24 |
| Li10 | -42.046 | 0.00 | -10.49 | -14.24 |
| Li11 | -42.055 | 0.00 | -10.66 | -13.82 |
| Li12 | -42.090 | +0.04 | -10.68 | -13.82 |
| Li13 | -42.049 | 0.00 | -10.50 | -14.23 |
| Li14 | -42.047 | 0.00 | -10.47 | -14.22 |
| Li15 | -42.078 | +0.03 | -10.69 | -13.82 |
| Li16 | -42.048 | 0.00 | -10.51 | -14.23 |
| Li17 | -42.043 | -0.01 | -10.47 | -14.23 |
| Li18 | -42.068 | +0.02 | -10.66 | -13.82 |
| Li19 | -42.048 | 0.00 | -10.48 | -14.24 |
| Li20 | -42.048 | 0.00 | -10.52 | -14.25 |
| H1 | -36.493 | 0.00 | -12.06 | -19.10 |
| H2 | -36.484 | -0.01 | -12.01 | -19.09 |
| H3 | -36.480 | -0.01 | -11.95 | -19.09 |
| H4 | -36.494 | 0.00 | -12.06 | -19.10 |
| H5 | -36.505 | +0.01 | -12.05 | -19.21 |
| H6 | -36.498 | 0.00 | -11.98 | -19.21 |
| H7 | -36.503 | +0.01 | -12.01 | -19.20 |
| H8 | -36.498 | 0.00 | -12.01 | -19.23 |
| N1 | -123.265 | 0.00 | +20.47 | +44.03 |
| N2 | -123.263 | 0.00 | +20.45 | +44.02 |
| N3 | -123.259 | 0.00 | +20.65 | +44.01 |
| N4 | -123.267 | 0.00 | +20.68 | +44.00 |
| O1 | -120.608 | -0.01 | +20.95 | +22.00 |
| O2 | -120.614 | 0.00 | +20.92 | +22.01 |
| O3 | -120.618 | 0.00 | +20.78 | +22.15 |
| O4 | -120.614 | 0.00 | +20.81 | +22.14 |
| O5 | -120.618 | 0.00 | +20.92 | +22.01 |
| O6 | -120.614 | 0.00 | +20.96 | +22.02 |
| O7 | -120.626 | +0.01 | +20.84 | +22.17 |
| O8 | -120.630 | +0.01 | +20.81 | +22.16 |

The Madelung potentials are Ewald sums over point charges at the other nuclei. A higher one binds electrons more tightly, but it leaves out the atom's own charge and the shapes of its neighbours, so it need not follow small shifts. Their energy, E = ½ Σ qV, is -8.00 eV per atom with the Bader charges and -16.46 with the nominal ones.

## Powder patterns and thermal motion of polymorph S30

DFT here is VASP in r²SCAN+rVV10.

The phonons here are calculated in the learned interatomic potential that was used for the structure search.

A powder pattern is how a laboratory would recognise the phase. The lines' places follow from the cell by Bragg's law, λ = 2d sin θ, and their strengths from the structure factor F = Σ f·exp(−2π² g·U·g)·exp(2πi g·r), summed over the atoms. Here g is the reciprocal vector of length 1/d, r an atom's place, U its tensor of mean square displacements, and f its scattering strength. For X-rays f starts at the atomic number and falls with sin θ/λ, and for neutrons it's a fixed length, which doesn't grow with the atomic number. Both come from standard tables for neutral, natural atoms. The wavelength is set to λ = 1.5406 Å (copper Kα₁) throughout.

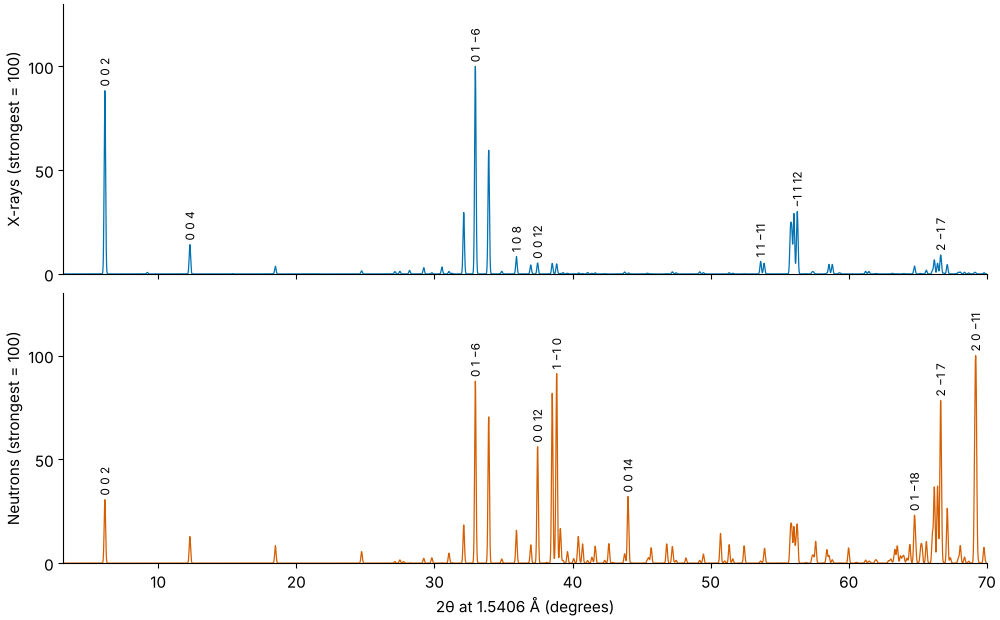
The calculated powder pattern of S30, for X-rays (top) and neutrons (bottom). Lines are given a full width of 0.12°, and some strong peaks are labelled, in the conventional cell of S30, by the reflection that adds the most at their top.

### Polymorph S30

DFT's static cell, in P1, has a = 3.288, b = 3.294 and c = 28.824 Å, with α = 89.9°, β = 86.7° and γ = 89.5°. No thermal expansion could be calculated for it, so that cell is used, and a warm sample's lines would shift.

Its harmonic phonons in the learned potential aren't all real as interpolated, so no thermal factors are applied, and the lines at high angles are too strong.

#### The strongest X-ray line, worked through

For 0 0 2, d = 14.3888 Å, so 2θ = 6.14° and sin θ/λ = 0.0347 per Å. Each element's sum is over its atoms in the calculated cell of 40, and holds their phases.

| Element | f (electrons) | Sum, real part | Imaginary part |
| --- | --- | --- | --- |
| H | 0.98 | −7.458 | 0.032 |
| Li | 2.85 | 5.088 | −0.014 |
| N | 6.89 | −3.178 | 0.013 |
| O | 7.90 | 3.826 | −0.012 |

Adding f times each sum gives |F| = 15.5 electrons. The line's strength is |F|² times the number of equivalent reflections, 2, times the Lorentz and polarisation factor (1 + cos²2θ)/(sin²θ·cos θ) = 694.9. Neutrons have the same form without the factor 1 + cos²2θ.

#### Lines

From 2θ = 3.1° to 70°, 186 distinct reflections reach 1% of the strongest for X-rays or for neutrons. These are the 150 strongest. Reflections that overlap are listed apart.

| h k l | d (Å) | 2θ (°) | Equivalents | X-ray F (electrons) | X-ray strength (strongest = 100) | Neutron F (fm) | Neutron strength (strongest = 100) |
| --- | --- | --- | --- | --- | --- | --- | --- |
| 0 0 2 | 14.3888 | 6.14 | 2 | 15.5 | 100.0 | 10.7 | 54.5 |
| 0 0 4 | 7.1944 | 12.29 | 2 | 12.5 | 16.0 | 13.8 | 22.8 |
| 0 0 6 | 4.7963 | 18.48 | 2 | 9.7 | 4.2 | 16.7 | 15.0 |
| 0 0 8 | 3.5972 | 24.73 | 2 | 8.3 | 1.7 | 18.0 | 9.9 |
| 1 0 −3 | 3.0534 | 29.22 | 2 | 10.1 | 1.7 | 9.7 | 2.1 |
| 1 0 4 | 3.0530 | 29.23 | 2 | 10.0 | 1.7 | 9.7 | 2.1 |
| 0 1 4 | 2.9952 | 29.81 | 2 | 4.8 | 0.4 | 10.7 | 2.4 |
| 0 1 −4 | 2.9941 | 29.82 | 2 | 4.2 | 0.3 | 10.1 | 2.2 |
| 1 0 −4 | 2.9246 | 30.54 | 2 | 11.1 | 1.9 | 2.3 | 0.1 |
| 1 0 5 | 2.9241 | 30.55 | 2 | 11.1 | 1.9 | 2.2 | 0.1 |
| 0 0 10 | 2.8778 | 31.05 | 2 | 9.5 | 1.3 | 20.8 | 8.6 |
| 1 0 −5 | 2.7844 | 32.12 | 2 | 34.7 | 16.8 | 29.7 | 16.5 |
| 1 0 6 | 2.7839 | 32.13 | 2 | 34.6 | 16.7 | 29.7 | 16.4 |
| 0 1 6 | 2.7157 | 32.96 | 2 | 65.6 | 56.9 | 66.4 | 78.0 |
| 0 1 −6 | 2.7144 | 32.97 | 2 | 66.1 | 57.6 | 67.2 | 79.9 |
| 1 0 −6 | 2.6401 | 33.93 | 2 | 52.2 | 33.8 | 61.1 | 62.7 |
| 1 0 7 | 2.6396 | 33.93 | 2 | 52.2 | 33.8 | 61.3 | 63.1 |
| 0 1 7 | 2.5710 | 34.87 | 2 | 8.6 | 0.9 | 11.6 | 2.1 |
| 1 0 −7 | 2.4971 | 35.94 | 2 | 20.9 | 4.8 | 30.6 | 14.1 |
| 1 0 8 | 2.4966 | 35.94 | 2 | 20.9 | 4.8 | 30.6 | 14.1 |
| 0 1 8 | 2.4297 | 36.97 | 2 | 15.9 | 2.6 | 24.3 | 8.4 |
| 0 1 −8 | 2.4286 | 36.99 | 2 | 15.2 | 2.4 | 22.9 | 7.5 |
| 0 0 12 | 2.3981 | 37.47 | 2 | 24.5 | 6.0 | 84.5 | 100.0 |
| 1 1 1 | 2.3346 | 38.53 | 2 | 17.7 | 2.9 | 75.5 | 75.9 |
| 1 1 0 | 2.3346 | 38.53 | 2 | 17.3 | 2.8 | 72.5 | 69.9 |
| 1 1 2 | 2.3194 | 38.79 | 2 | 4.6 | 0.2 | 27.3 | 9.8 |
| 1 1 −1 | 2.3193 | 38.80 | 2 | 4.5 | 0.2 | 26.7 | 9.4 |
| 1 −1 0 | 2.3158 | 38.86 | 2 | 17.2 | 2.7 | 77.9 | 79.4 |
| 1 −1 1 | 2.3158 | 38.86 | 2 | 16.7 | 2.6 | 75.1 | 73.9 |
| −1 1 1 | 2.3011 | 39.12 | 2 | 3.6 | 0.1 | 34.0 | 15.0 |
| 1 −1 2 | 2.3008 | 39.12 | 2 | 3.5 | 0.1 | 33.6 | 14.6 |
| −1 1 2 | 2.2723 | 39.63 | 2 | 4.6 | 0.2 | 19.6 | 4.8 |
| 1 −1 3 | 2.2719 | 39.64 | 2 | 4.7 | 0.2 | 20.0 | 5.1 |
| 1 1 4 | 2.2476 | 40.08 | 2 | 2.5 | 0.1 | 12.5 | 1.9 |
| 1 1 −3 | 2.2474 | 40.09 | 2 | 2.4 | 0.1 | 12.6 | 2.0 |
| −1 1 3 | 2.2310 | 40.40 | 2 | 0.9 | 0.0 | 26.5 | 8.6 |
| 1 −1 4 | 2.2305 | 40.41 | 2 | 0.9 | 0.0 | 26.9 | 8.9 |
| 1 0 −9 | 2.2282 | 40.45 | 2 | 5.7 | 0.3 | 18.4 | 4.1 |
| 1 0 10 | 2.2277 | 40.46 | 2 | 5.8 | 0.3 | 18.5 | 4.2 |
| 0 0 13 | 2.2137 | 40.73 | 2 | 5.5 | 0.2 | 37.1 | 16.5 |
| −1 1 4 | 2.1793 | 41.40 | 2 | 4.6 | 0.2 | 14.4 | 2.4 |
| 1 −1 5 | 2.1787 | 41.41 | 2 | 4.5 | 0.2 | 14.9 | 2.6 |
| 0 1 10 | 2.1676 | 41.63 | 2 | 6.3 | 0.3 | 25.7 | 7.6 |
| 0 1 −10 | 2.1665 | 41.65 | 2 | 6.3 | 0.3 | 24.9 | 7.2 |
| −1 1 5 | 2.1195 | 42.62 | 2 | 1.2 | 0.0 | 27.5 | 8.4 |
| 1 −1 6 | 2.1187 | 42.64 | 2 | 1.1 | 0.0 | 27.8 | 8.6 |
| 1 1 7 | 2.0666 | 43.77 | 2 | 8.8 | 0.5 | 19.8 | 4.1 |
| 1 1 −6 | 2.0662 | 43.78 | 2 | 8.7 | 0.5 | 19.2 | 3.9 |
| 0 0 14 | 2.0555 | 44.02 | 2 | 3.9 | 0.1 | 72.7 | 55.5 |
| 1 0 −11 | 1.9916 | 45.51 | 2 | 2.8 | 0.1 | 14.9 | 2.2 |
| 1 0 12 | 1.9912 | 45.52 | 2 | 2.8 | 0.0 | 14.9 | 2.2 |
| −1 1 7 | 1.9843 | 45.69 | 2 | 3.0 | 0.1 | 25.8 | 6.6 |
| 1 −1 8 | 1.9834 | 45.71 | 2 | 2.9 | 0.1 | 26.7 | 7.0 |
| 0 1 12 | 1.9391 | 46.81 | 2 | 3.2 | 0.1 | 30.2 | 8.6 |
| 0 1 −12 | 1.9382 | 46.83 | 2 | 3.2 | 0.1 | 29.7 | 8.3 |
| 1 1 9 | 1.9232 | 47.22 | 2 | 9.9 | 0.6 | 28.0 | 7.3 |
| 1 1 −8 | 1.9228 | 47.23 | 2 | 10.0 | 0.6 | 27.4 | 7.0 |
| 1 0 −12 | 1.8861 | 48.21 | 2 | 0.5 | 0.0 | 16.0 | 2.3 |
| 1 0 13 | 1.8858 | 48.22 | 2 | 0.4 | 0.0 | 15.5 | 2.1 |
| −1 1 9 | 1.8411 | 49.46 | 2 | 8.1 | 0.4 | 21.2 | 3.9 |
| 1 −1 10 | 1.8403 | 49.49 | 2 | 8.3 | 0.4 | 22.1 | 4.2 |
| 0 0 16 | 1.7986 | 50.72 | 2 | 1.0 | 0.0 | 55.6 | 25.5 |
| 1 1 11 | 1.7782 | 51.34 | 2 | 8.1 | 0.3 | 31.8 | 8.2 |
| 1 1 −10 | 1.7779 | 51.35 | 2 | 8.6 | 0.4 | 31.1 | 7.8 |
| −1 1 10 | 1.7702 | 51.59 | 2 | 6.2 | 0.2 | 15.5 | 1.9 |
| 1 −1 11 | 1.7693 | 51.62 | 2 | 6.8 | 0.2 | 15.1 | 1.8 |
| 0 1 14 | 1.7442 | 52.42 | 2 | 3.5 | 0.1 | 31.3 | 7.7 |
| 0 1 −14 | 1.7434 | 52.44 | 2 | 3.5 | 0.1 | 31.3 | 7.6 |
| 1 1 12 | 1.7080 | 53.62 | 2 | 26.9 | 3.2 | 11.6 | 1.0 |
| 1 1 −11 | 1.7076 | 53.63 | 2 | 28.6 | 3.6 | 10.7 | 0.9 |
| −1 1 11 | 1.7008 | 53.86 | 2 | 25.4 | 2.8 | 16.9 | 2.1 |
| 1 −1 12 | 1.7000 | 53.89 | 2 | 27.0 | 3.2 | 18.1 | 2.4 |
| 1 0 −14 | 1.6993 | 53.91 | 2 | 0.7 | 0.0 | 25.2 | 4.7 |
| 1 0 15 | 1.6990 | 53.92 | 2 | 0.6 | 0.0 | 24.6 | 4.5 |
| 0 2 0 | 1.6468 | 55.78 | 2 | 73.7 | 22.1 | 61.2 | 26.5 |
| 2 0 1 | 1.6442 | 55.87 | 2 | 73.6 | 21.9 | 62.1 | 27.2 |
| 1 1 13 | 1.6401 | 56.03 | 2 | 64.5 | 16.7 | 47.5 | 15.8 |
| 1 1 −12 | 1.6397 | 56.04 | 2 | 63.6 | 16.3 | 46.8 | 15.4 |
| 0 2 2 | 1.6362 | 56.17 | 2 | 15.0 | 0.9 | 31.0 | 6.7 |
| 0 2 −2 | 1.6360 | 56.18 | 2 | 13.3 | 0.7 | 32.1 | 7.2 |
| −1 1 12 | 1.6337 | 56.26 | 2 | 65.3 | 17.0 | 35.5 | 8.8 |
| 2 0 −1 | 1.6336 | 56.27 | 2 | 14.3 | 0.8 | 32.3 | 7.3 |
| 2 0 3 | 1.6335 | 56.27 | 2 | 14.2 | 0.8 | 32.4 | 7.3 |
| 1 −1 13 | 1.6330 | 56.29 | 2 | 64.4 | 16.5 | 35.0 | 8.6 |
| 0 2 4 | 1.6054 | 57.35 | 2 | 11.5 | 0.5 | 19.0 | 2.5 |
| 0 2 −4 | 1.6051 | 57.36 | 2 | 11.3 | 0.5 | 20.3 | 2.8 |
| 2 0 −3 | 1.6029 | 57.44 | 2 | 11.4 | 0.5 | 20.2 | 2.8 |
| 2 0 5 | 1.6028 | 57.45 | 2 | 11.5 | 0.5 | 20.4 | 2.8 |
| 0 0 18 | 1.5988 | 57.61 | 2 | 0.2 | 0.0 | 52.8 | 18.7 |
| 0 1 16 | 1.5789 | 58.40 | 2 | 7.7 | 0.2 | 30.0 | 5.9 |
| 0 1 −16 | 1.5782 | 58.43 | 2 | 7.6 | 0.2 | 30.3 | 6.0 |
| 1 1 14 | 1.5749 | 58.56 | 2 | 26.4 | 2.5 | 22.4 | 3.3 |
| 1 1 −13 | 1.5746 | 58.58 | 2 | 27.4 | 2.7 | 22.2 | 3.2 |
| −1 1 13 | 1.5693 | 58.79 | 2 | 27.0 | 2.6 | 15.3 | 1.5 |
| 1 −1 14 | 1.5686 | 58.82 | 2 | 28.0 | 2.8 | 15.3 | 1.5 |
| 1 0 −16 | 1.5409 | 59.99 | 2 | 2.2 | 0.0 | 32.5 | 6.7 |
| 1 0 17 | 1.5407 | 60.00 | 2 | 2.2 | 0.0 | 31.9 | 6.4 |
| 1 −2 0 | 1.4672 | 63.34 | 2 | 1.5 | 0.0 | 28.4 | 4.7 |
| 1 −2 1 | 1.4672 | 63.34 | 2 | 1.5 | 0.0 | 28.6 | 4.8 |
| −1 2 1 | 1.4635 | 63.52 | 2 | 1.3 | 0.0 | 32.8 | 6.2 |
| 1 −2 2 | 1.4634 | 63.52 | 2 | 1.3 | 0.0 | 33.1 | 6.4 |
| −2 1 1 | 1.4588 | 63.74 | 2 | 1.3 | 0.0 | 21.0 | 2.6 |
| 2 −1 3 | 1.4587 | 63.75 | 2 | 1.3 | 0.0 | 20.3 | 2.4 |
| −1 2 2 | 1.4560 | 63.88 | 2 | 3.1 | 0.0 | 19.7 | 2.2 |
| 1 −2 3 | 1.4558 | 63.89 | 2 | 3.0 | 0.0 | 20.5 | 2.4 |
| 1 2 4 | 1.4540 | 63.98 | 2 | 4.8 | 0.1 | 17.6 | 1.8 |
| 1 2 −3 | 1.4539 | 63.99 | 2 | 4.7 | 0.1 | 18.3 | 1.9 |
| 2 1 5 | 1.4457 | 64.39 | 2 | 1.5 | 0.0 | 20.1 | 2.3 |
| 2 1 −3 | 1.4457 | 64.39 | 2 | 1.2 | 0.0 | 19.3 | 2.1 |
| −1 2 3 | 1.4450 | 64.43 | 2 | 3.6 | 0.0 | 33.0 | 6.2 |
| 1 −2 4 | 1.4447 | 64.44 | 2 | 3.5 | 0.0 | 33.9 | 6.5 |
| 0 0 20 | 1.4389 | 64.73 | 2 | 3.7 | 0.0 | 45.2 | 11.5 |
| 0 1 18 | 1.4385 | 64.75 | 2 | 26.7 | 2.1 | 48.3 | 13.2 |
| 0 1 −18 | 1.4380 | 64.78 | 2 | 27.4 | 2.2 | 50.2 | 14.2 |
| −2 1 3 | 1.4369 | 64.84 | 2 | 0.6 | 0.0 | 35.2 | 7.0 |
| 2 −1 5 | 1.4367 | 64.85 | 2 | 0.7 | 0.0 | 34.1 | 6.6 |
| 0 2 10 | 1.4296 | 65.21 | 2 | 3.7 | 0.0 | 33.0 | 6.1 |
| 0 2 −10 | 1.4290 | 65.24 | 2 | 3.7 | 0.0 | 31.9 | 5.7 |
| 2 0 −9 | 1.4277 | 65.30 | 2 | 3.7 | 0.0 | 32.9 | 6.0 |
| 2 0 11 | 1.4275 | 65.32 | 2 | 3.7 | 0.0 | 32.6 | 5.9 |
| 1 2 6 | 1.4218 | 65.61 | 2 | 18.3 | 1.0 | 36.9 | 7.5 |
| 1 2 −5 | 1.4215 | 65.62 | 2 | 20.1 | 1.1 | 40.5 | 9.1 |
| −1 2 5 | 1.4133 | 66.05 | 2 | 17.6 | 0.9 | 46.0 | 11.6 |
| 1 −2 6 | 1.4130 | 66.07 | 2 | 19.3 | 1.0 | 50.1 | 13.8 |
| 2 1 7 | 1.4106 | 66.20 | 2 | 36.9 | 3.8 | 76.7 | 32.2 |
| 2 1 −5 | 1.4105 | 66.20 | 2 | 37.2 | 3.9 | 77.0 | 32.5 |
| 1 0 −18 | 1.4063 | 66.43 | 2 | 32.6 | 2.9 | 78.4 | 33.5 |
| 1 0 19 | 1.4060 | 66.44 | 2 | 32.6 | 2.9 | 78.0 | 33.1 |
| −2 1 5 | 1.4024 | 66.63 | 2 | 35.4 | 3.4 | 97.0 | 51.1 |
| 2 −1 7 | 1.4021 | 66.65 | 2 | 35.6 | 3.5 | 97.7 | 51.7 |
| 1 2 7 | 1.4014 | 66.69 | 2 | 30.4 | 2.5 | 72.6 | 28.5 |
| 1 2 −6 | 1.4011 | 66.70 | 2 | 29.0 | 2.3 | 69.4 | 26.1 |
| −1 2 6 | 1.3934 | 67.12 | 2 | 30.5 | 2.5 | 67.2 | 24.3 |
| 1 −2 7 | 1.3929 | 67.15 | 2 | 29.2 | 2.3 | 64.2 | 22.1 |
| 2 1 8 | 1.3890 | 67.36 | 2 | 4.5 | 0.1 | 21.7 | 2.5 |
| 2 1 −6 | 1.3890 | 67.36 | 2 | 3.6 | 0.0 | 20.0 | 2.1 |
| 1 2 8 | 1.3788 | 67.93 | 2 | 13.1 | 0.5 | 20.7 | 2.3 |
| 1 2 −7 | 1.3784 | 67.95 | 2 | 13.5 | 0.5 | 20.8 | 2.3 |
| 0 1 19 | 1.3763 | 68.07 | 2 | 14.7 | 0.6 | 39.6 | 8.2 |
| 0 1 −19 | 1.3758 | 68.10 | 2 | 13.8 | 0.5 | 37.2 | 7.3 |
| −1 2 7 | 1.3711 | 68.36 | 2 | 13.1 | 0.4 | 20.0 | 2.1 |
| 1 −2 8 | 1.3706 | 68.39 | 2 | 13.5 | 0.5 | 20.3 | 2.2 |
| 0 2 12 | 1.3578 | 69.12 | 2 | 7.0 | 0.1 | 108.6 | 60.8 |
| 0 2 −12 | 1.3572 | 69.16 | 2 | 7.2 | 0.1 | 112.2 | 64.9 |
| 2 0 −11 | 1.3562 | 69.22 | 2 | 7.1 | 0.1 | 110.9 | 63.4 |
| 2 0 13 | 1.3559 | 69.24 | 2 | 7.0 | 0.1 | 111.0 | 63.5 |
| −1 2 8 | 1.3469 | 69.77 | 2 | 1.4 | 0.0 | 19.0 | 1.8 |
| 1 0 −19 | 1.3465 | 69.79 | 2 | 11.7 | 0.3 | 31.3 | 5.0 |
| 1 −2 9 | 1.3463 | 69.80 | 2 | 0.8 | 0.0 | 19.7 | 2.0 |
| 1 0 20 | 1.3463 | 69.80 | 2 | 11.7 | 0.3 | 30.9 | 4.9 |

### Limits

Texture, absorption, anomalous scattering and diffuse scattering are left out. No thermal factors or expansion could be calculated for S30, since too many of its interpolated phonons in the learned potential are imaginary. Ordinary hydrogen gives neutrons a large incoherent background, and the deuteride's strengths would differ.

## Optical properties of Li5H2NO2 in polymorph S30

It is one ordered structure, in space group P1.

#### Set-up

The cell has 40 atoms, and these vectors in Å, which fix the axes x, y and z and all fractional coordinates: a₁ = (3.2884, -0.0007, 0.0000); a₂ = (0.0274, 3.2935, 0.0015); a₃ = (1.6383, 0.0006, 28.7776). The ground state is that of r²SCAN+rVV10 in VASP, at 600 eV on a 5×5×1 mesh, with 136 valence electrons.

(This output is printed above, under “Charges and bonding of Li5H2NO2 in polymorph S30”.)

Its density was then held while many empty bands were found on other meshes. ε₂ is the sum of the squared dipoles of all the vertical transitions at each energy, integrated by tetrahedra, and ε₁ follows from it by the Kramers–Kronig relation. This treats electrons and holes as independent, so it has no excitons, no local fields and no transitions that need a phonon. These are the optical run's main settings.

```
ENCUT = 600
NBANDS = 169
ISMEAR = -5
SIGMA = 0.03
METAGGA = R2SCAN
LUSE_VDW = True
BPARAM = 11.95
CPARAM = 0.0093
ICHARG = 11
LOPTICS = True
OMEGAMAX = 120
NEDOS = 12001
CSHIFT = 1e-06
```

#### Convergence

On the 7×7×1 mesh VASP's real part begins with the static tensor:

```
  frequency dependent      REAL DIELECTRIC FUNCTION (independent particle, no local field effects) density-density
     E(ev)        X           Y           Z          XY          YZ          ZX
    0.000000    2.688950    2.686704    2.678931    0.025093   -0.000919   -0.000806
```

On the 9×9×2 mesh VASP's real part begins with the static tensor:

```
  frequency dependent      REAL DIELECTRIC FUNCTION (independent particle, no local field effects) density-density
     E(ev)        X           Y           Z          XY          YZ          ZX
    0.000000    2.695476    2.693075    2.674547    0.022980   -0.000800   -0.000466
```

| Mesh | Distinct points | Bands | Complete to (eV) | Least direct gap (eV) | ε₁(0) along x | Along y | Along z | Mean |
| --- | --- | --- | --- | --- | --- | --- | --- | --- |
| 7×7×1 | 25 | 176 | 25.51 | 3.814 | 2.689 | 2.687 | 2.679 | 2.685 |
| 9×9×2 | 82 | 176 | 25.13 | 3.814 | 2.696 | 2.693 | 2.675 | 2.688 |

A run is complete up to its top band's lowest level, measured from the valence top. VASP rounds the number of bands up to suit its processors, so two meshes can have unlike numbers. The finer mesh is the one used from here on. As a check, the static limit was also summed directly from the dipoles at the mesh's points, as ε = 1 + (8π e²/V) Σ w r²/ΔE, where r² is the squared dipole as a mean over x, y and z, with e² = 14.400 eV Å, V = 311.68 Å³ and w each point's weight with its spins. That gives 2.692, against 2.688 from VASP. Up to 23 eV, where both runs are complete, this sum is 2.616 on the coarser mesh and 2.615 on the finer. The table shows how this sum and the oscillator strengths build up with the transitions' energy.

| Up to (eV) | ε₁(0) so far | Electrons' worth of strength |
| --- | --- | --- |
| 4 | 1.003 | 0.01 |
| 5 | 1.029 | 0.13 |
| 6 | 1.066 | 0.38 |
| 7 | 1.144 | 1.16 |
| 8 | 1.384 | 4.25 |
| 9 | 1.622 | 8.12 |
| 10 | 1.800 | 11.71 |
| 11 | 1.873 | 13.50 |
| 12 | 1.953 | 15.93 |
| 14 | 2.212 | 25.91 |
| 16 | 2.424 | 36.48 |
| 18 | 2.512 | 42.20 |
| 20 | 2.569 | 46.84 |
| 22 | 2.604 | 50.30 |
| 24 | 2.625 | 52.72 |
| 26 | 2.642 | 55.16 |
| 28 | 2.662 | 58.39 |
| 30 | 2.672 | 60.30 |
| all | 2.692 | 73.53 |

A complete set of bands would give about the cell's 136 electrons, so 62 are missing, all in transitions above 25.13 eV. One electron's strength at the energy ΔE adds (4π e² ħ²/mV)/ΔE² = 4.42 eV²/ΔE² to the static permittivity. So the permittivity here is too low, by at most 62 × 4.42/25.13² = 0.44, and by less as far as those transitions lie higher.

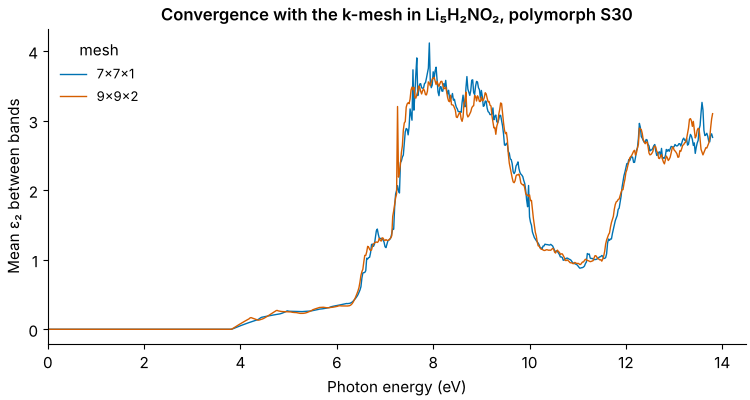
The mean ε₂ of transitions between bands on each k-mesh, as calculated, with no shift and no further smoothing.

#### The gap

The band edges were sought on the finer mesh and in a further run at the held density, at Γ and at the band edges' own points. These are VASP's levels in eV round the gap, where the edges and the least direct gap lie.

```
 k-point     1 :       0.0000    0.0000    0.0000
  band No.  band energies     occupation
     67       1.1727      2.00000
     68       1.1954      2.00000
     69       5.0092      0.00000
     70       5.5380      0.00000
```

So r²SCAN+rVV10 has the valence top at Γ and the conduction bottom at Γ, and its gap is 5.0092 − 1.1954 = 3.814 eV. The least direct gap is 3.814 eV, at Γ.

A semilocal functional tends to make gaps too narrow, so the levels were calculated again in the hybrid HSE06. A gap needs fewer k-points than a spectrum does. It was run at 500 eV on a 4×4×1 mesh, with the band edges' own points added at no weight where the mesh lacks them. r²SCAN was run first with the same settings and no rVV10, to give the starting orbitals and a gap to compare with.

```
 k-point     1 :       0.0000    0.0000    0.0000
  band No.  band energies     occupation
     67       1.1822      2.00000
     68       1.2051      2.00000
     69       5.0967      0.00000
     70       5.6074      0.00000
```

Its gap is 5.0967 − 1.2051 = 3.892 eV, and its least direct gap among these few points 3.892 eV. The hybrid then took these settings and cycles.

```
ENCUT = 500
NBANDS = 88
GGA = PE
LHFCALC = True
HFSCREEN = 0.20787
PRECFOCK = Fast
```

```
       N       E                     dE             d eps       ncg     rms          rms(c)
DAV:   1    -0.257951900602E+03   -0.25795E+03   -0.14198E+00  1776   0.691E+00    0.215E+00
DAV:   2    -0.257958919145E+03   -0.70185E-02   -0.40706E-02  2464   0.123E+00    0.159E+00
DAV:   3    -0.257956051508E+03    0.28676E-02   -0.54495E-03  2304   0.416E-01    0.107E+00
DAV:   4    -0.257955734703E+03    0.31680E-03   -0.25037E-03  2168   0.263E-01    0.720E-01
DAV:   5    -0.257955648141E+03    0.86562E-04   -0.25525E-04  1184   0.115E-01    0.522E-01
DAV:   6    -0.257955552079E+03    0.96062E-04   -0.18623E-04  1152   0.817E-02    0.384E-01
DAV:   7    -0.257955493044E+03    0.59035E-04   -0.10960E-04  1176   0.714E-02
   1 F= -.25795549E+03 E0= -.25795549E+03  d E =-.147815E-29
```

These are its levels at every point that was run.

```
 k-point     1 :       0.0000    0.0000    0.0000
  band No.  band energies     occupation
     67       0.4602      2.00000
     68       0.4867      2.00000
     69       5.3317      0.00000
     70       5.8261      0.00000
 k-point     2 :       0.2500    0.0000    0.0000
  band No.  band energies     occupation
     67       0.0240      2.00000
     68       0.0346      2.00000
     69       6.3588      0.00000
     70       6.9135      0.00000
 k-point     3 :       0.5000    0.0000    0.0000
  band No.  band energies     occupation
     67      -0.2654      2.00000
     68      -0.2594      2.00000
     69       7.5842      0.00000
     70       8.6579      0.00000
 k-point     4 :       0.0000    0.2500    0.0000
  band No.  band energies     occupation
     67       0.0253      2.00000
     68       0.0271      2.00000
     69       6.3491      0.00000
     70       6.9111      0.00000
 k-point     5 :       0.2500    0.2500    0.0000
  band No.  band energies     occupation
     67      -0.4444      2.00000
     68      -0.4349      2.00000
     69       6.7844      0.00000
     70       7.2288      0.00000
 k-point     6 :       0.5000    0.2500    0.0000
  band No.  band energies     occupation
     67      -0.7651      2.00000
     68      -0.7646      2.00000
     69       7.4767      0.00000
     70       7.5699      0.00000
 k-point     7 :      -0.2500    0.2500    0.0000
  band No.  band energies     occupation
     67      -0.4277      2.00000
     68      -0.4107      2.00000
     69       6.8347      0.00000
     70       7.2534      0.00000
 k-point     8 :       0.0000    0.5000    0.0000
  band No.  band energies     occupation
     67      -0.2731      2.00000
     68      -0.2661      2.00000
     69       8.2155      0.00000
     70       8.2409      0.00000
 k-point     9 :       0.2500    0.5000    0.0000
  band No.  band energies     occupation
     67      -0.7733      2.00000
     68      -0.7602      2.00000
     69       7.4881      0.00000
     70       7.5727      0.00000
 k-point    10 :       0.5000    0.5000    0.0000
  band No.  band energies     occupation
     67      -1.1662      2.00000
     68      -1.1505      2.00000
     69       6.2552      0.00000
     70       6.2910      0.00000
```

The valence top lies at Γ and the conduction bottom at Γ, so the gap is 5.3317 − 0.4867 = 4.845 eV. Among these points the least direct gap is 4.845 eV, at Γ. At the same settings the hybrid thus changes the gap by +0.953 eV. Those settings, with no rVV10, a lower cutoff and fewer points, take the gap from r²SCAN+rVV10's 3.814 to 3.892 eV, which no error bar here covers. Against the gap of the spectrum's own bands, HSE06's lies 4.8450 − 3.8138 = 1.0312 eV higher. Moving all their empty levels up by that puts their least direct gap at 3.814 + 1.031 = 4.85 eV.

For an error bar both were run again on a 3×3×1 mesh. First r²SCAN, then HSE06:

```
 k-point     1 :       0.0000    0.0000    0.0000
  band No.  band energies     occupation
     67       1.1899      2.00000
     68       1.2128      2.00000
     69       5.0982      0.00000
     70       5.6099      0.00000
```

```
 k-point     1 :       0.0000    0.0000    0.0000
  band No.  band energies     occupation
     67       0.4557      2.00000
     68       0.4815      2.00000
     69       5.3409      0.00000
     70       5.8364      0.00000
```

Here the gaps are 5.0982 − 1.2128 = 3.885 eV and 5.3409 − 0.4815 = 4.859 eV, so the hybrid's change is +0.974 eV. HSE06's gaps on the two meshes differ by |4.8450 − 4.8594| = 0.0144 eV.

Spin–orbit coupling was left out, since no p, d or f shell of arsenic or a heavier element makes up 5% of either band edge.

#### Which transitions are allowed

A transition's oscillator strength along an axis is f = ΔE |r|² / (ħ²/2m), with r the dipole between its two states, read from VASP's file WAVEDER. It is added up over degenerate levels, for one spin. ħ²/2m is 3.810 eV Å². Here and below, physical constants are CODATA's. V1 is the highest filled band and C1 the lowest empty one. Here a transition counts as allowed if f reaches 0.05 along some axis, as forbidden if it stays under 0.001, and as weak in between. These are the lowest at the points of the further run, among those from at most the 11 highest filled bands to at most the 7 lowest empty ones, with r²SCAN+rVV10's own energies.

At Γ:

| ΔE (eV) | From | To | r² along x, y, z (Å²) | f along x | f along y | f along z | Kind |
| --- | --- | --- | --- | --- | --- | --- | --- |
| 3.814 | V1 (N p 86%) | C1 (N s 34%, N p 34% and H p 17%) | 0.7222, 0.6437, 0.0002 | 0.7229 | 0.6444 | 0.0003 | allowed |
| 3.837 | V2 (N p 86%) | C1 (N s 34%, N p 34% and H p 17%) | 0.0087, 0.0071, 0.0000 | 0.0088 | 0.0071 | 0.0000 | weak |
| 3.841 | V3 (N p 86%) | C1 (N s 34%, N p 34% and H p 17%) | 0.0006, 0.0002, 0.0000 | 0.0006 | 0.0003 | 0.0000 | forbidden |
| 3.845 | V4 (N p 86%) | C1 (N s 34%, N p 34% and H p 17%) | 0.0000, 0.0003, 0.0000 | 0.0000 | 0.0003 | 0.0000 | forbidden |
| 4.343 | V1 (N p 86%) | C2 (N s 37%, N p 27% and H p 16%) | 0.0001, 0.0005, 0.0000 | 0.0001 | 0.0006 | 0.0000 | forbidden |
| 4.365 | V2 (N p 86%) | C2 (N s 37%, N p 27% and H p 16%) | 0.0048, 0.0178, 0.0000 | 0.0055 | 0.0204 | 0.0000 | weak |
| 4.370 | V3 (N p 86%) | C2 (N s 37%, N p 27% and H p 16%) | 0.0993, 0.5939, 0.0000 | 0.1139 | 0.6812 | 0.0000 | allowed |
| 4.374 | V4 (N p 86%) | C2 (N s 37%, N p 27% and H p 16%) | 0.5904, 0.0916, 0.0000 | 0.6777 | 0.1051 | 0.0000 | allowed |
| 4.811 | V5 (O p 94%) | C1 (N s 34%, N p 34% and H p 17%) | 0.0000, 0.0000, 0.1572 | 0.0000 | 0.0000 | 0.1985 | allowed |
| 4.853 | V6 (O p 98%) | C1 (N s 34%, N p 34% and H p 17%) | 0.0113, 0.0091, 0.0001 | 0.0144 | 0.0116 | 0.0001 | weak |
| 4.864 | V7 (O p 97%) | C1 (N s 34%, N p 34% and H p 17%) | 0.0000, 0.0000, 0.0002 | 0.0000 | 0.0000 | 0.0003 | forbidden |
| 4.878 | V8 (O p 97%) | C1 (N s 34%, N p 34% and H p 17%) | 0.0143, 0.0111, 0.0000 | 0.0184 | 0.0142 | 0.0000 | weak |

The lowest transition, at Γ, goes from N p 86% to N s 34%, N p 34% and H p 17%. It is allowed, with f = 0.723 along x.

#### The spectrum

These are rows of VASP's imaginary part, every 0.1 eV and then every 0.5, on the 9×9×2 mesh, from just under the gap, before any shift.

```
  frequency dependent IMAGINARY DIELECTRIC FUNCTION (independent particle, no local field effects) density-density
     E(ev)      X         Y         Z        XY        YZ        ZX
    3.600000    0.000000    0.000000    0.000000    0.000000    0.000000    0.000000
    3.700000    0.000000    0.000000    0.000000    0.000000    0.000000    0.000000
    3.800000    0.000000    0.000000    0.000000    0.000000    0.000000    0.000000
    3.900000    0.059210    0.052636    0.000676    0.055131   -0.001293   -0.001360
    4.000000    0.126257    0.112520    0.001902    0.117466   -0.002687   -0.002826
    4.100000    0.189107    0.168671    0.003321    0.175655   -0.004030   -0.004237
    4.200000    0.259360    0.232140    0.005037    0.240410   -0.006050   -0.006349
    4.300000    0.228131    0.206221    0.006206    0.211033   -0.005202   -0.005461
    4.400000    0.208094    0.192596    0.007184    0.168474   -0.004324   -0.004758
    4.500000    0.245810    0.235231    0.008836    0.135750   -0.003637   -0.004581
    4.600000    0.307756    0.299322    0.010557    0.129137   -0.003496   -0.004975
    4.700000    0.372541    0.365131    0.012439    0.128023   -0.003477   -0.005489
    4.800000    0.390895    0.379920    0.015219    0.138771   -0.003606   -0.005767
    4.900000    0.369602    0.357946    0.034431    0.137819   -0.003556   -0.005700
    5.000000    0.352465    0.339943    0.066535    0.133864   -0.003428   -0.005458
    5.100000    0.319727    0.308128    0.098875    0.112552   -0.002889   -0.004853
    5.200000    0.299907    0.291381    0.110493    0.093578   -0.002389   -0.004417
    5.300000    0.294800    0.288888    0.103432    0.085810   -0.002605   -0.004471
    5.400000    0.302324    0.295982    0.139866    0.083393   -0.002229   -0.004544
    5.500000    0.314239    0.306106    0.222084    0.079455   -0.001803   -0.004331
    5.600000    0.327789    0.319182    0.268482    0.081004   -0.002093   -0.004184
    5.700000    0.330613    0.321206    0.297755    0.078038   -0.002356   -0.004269
    5.800000    0.320625    0.311279    0.297114    0.070316   -0.002247   -0.004004
    5.900000    0.315930    0.308082    0.321921    0.074156   -0.002172   -0.003772
    6.000000    0.311608    0.302684    0.371640    0.068933   -0.001621   -0.003970
    6.100000    0.304681    0.298310    0.404194    0.059037   -0.001990   -0.003787
    6.200000    0.302878    0.295547    0.406420    0.052149   -0.001960   -0.003644
    6.300000    0.318401    0.307716    0.437101    0.040395   -0.001143   -0.003369
    6.400000    0.442271    0.427502    0.569628    0.014429   -0.000323   -0.002709
    6.500000    0.780652    0.773841    0.746944    0.056653   -0.000241   -0.001468
    6.600000    1.113433    1.112139    1.000494    0.195625    0.002684   -0.000803
    6.700000    1.185510    1.194516    1.014415    0.203181   -0.001205   -0.002070
    6.800000    1.349992    1.353878    0.998849    0.323235   -0.001958   -0.002176
    6.900000    1.376765    1.379671    1.078884    0.269174   -0.004615   -0.001425
    7.000000    1.379504    1.312334    1.137606    0.317602    0.017197    0.018275
    7.100000    1.320679    1.299588    1.275670    0.196779    0.000363    0.001610
    7.200000    1.829498    1.767288    1.776939    0.051589    0.016323   -0.000539
    7.300000    2.440335    2.368300    1.990462   -0.121670   -0.005692    0.009438
    7.400000    2.956288    2.884610    2.872393   -0.062317   -0.005503    0.011156
    7.500000    3.306540    3.328964    3.105848    0.157977   -0.001770    0.003323
    7.600000    3.537779    3.631788    3.212451    0.026478   -0.005315    0.004330
    7.700000    3.370781    3.503908    3.704702    0.412196   -0.009686   -0.007818
    7.800000    3.357518    3.391968    3.645590    0.240096   -0.007948   -0.003993
    7.900000    3.611038    3.639257    3.661843   -0.123724   -0.003939   -0.003254
    8.000000    3.546418    3.566009    3.758952    0.320517   -0.004172   -0.001757
    8.100000    3.484395    3.505635    3.609956    0.122225   -0.004473    0.002208
    8.200000    3.466721    3.438285    3.611479    0.304894    0.001131   -0.002024
    8.300000    3.217450    3.229304    3.538044    0.147813   -0.004625    0.002686
    8.400000    3.169151    3.173137    3.291100    0.184359   -0.001566    0.007983
    8.500000    3.046603    3.084733    2.994432    0.131054   -0.006462    0.002931
    8.600000    2.986033    2.989660    2.996005    0.111878   -0.003936    0.006720
    8.700000    3.110848    3.121876    3.029859   -0.017723    0.014009   -0.008023
    8.800000    3.229321    3.267925    3.080369    0.054319   -0.001860    0.016979
    8.900000    3.343590    3.408214    3.048418    0.110623   -0.000812    0.007107
    9.000000    3.456511    3.459557    3.163183    0.205476   -0.002614   -0.000547
    9.100000    3.493999    3.546153    3.109745    0.103068    0.002542   -0.008522
    9.200000    3.282030    3.367551    3.084376    0.062393    0.001221    0.012881
    9.300000    2.616852    2.797630    2.934935   -0.001444   -0.000857    0.000444
    9.400000    2.944794    2.929750    3.907461    0.167883    0.001193    0.002167
    9.500000    2.667714    2.593296    3.192653    0.229249    0.007011    0.004862
    9.600000    1.986823    1.948985    3.006914    0.066443    0.001093    0.002247
    9.700000    1.860398    1.723910    2.812632    0.000918   -0.004378    0.003553
    9.800000    1.756637    1.613727    3.202508   -0.097812   -0.016030   -0.013923
    9.900000    1.569690    1.489126    3.023891   -0.023618   -0.002536   -0.005176
   10.000000    1.390515    1.272231    2.988916   -0.078441    0.002804   -0.014534
   10.100000    0.946441    1.064853    2.479454   -0.000306    0.009604   -0.023393
   10.200000    0.825898    0.841462    1.908178   -0.056601    0.009787   -0.017728
   10.300000    0.851194    0.844054    1.696728   -0.075214    0.012199   -0.020037
   10.400000    0.893032    0.875504    1.641488   -0.087602    0.022094   -0.029342
   10.500000    0.891698    0.911546    1.676065   -0.146166    0.004542   -0.003560
   10.600000    0.841596    0.857283    1.653087   -0.089595   -0.015255    0.022216
   10.700000    0.894451    0.893141    1.389783   -0.126845   -0.013596    0.026450
   10.800000    0.822156    0.758284    1.383774   -0.162716   -0.016450    0.032972
   10.900000    0.761534    0.753669    1.316241   -0.181916   -0.011498    0.022660
   11.000000    0.770488    0.735070    1.339373   -0.185836   -0.006348    0.017649
   11.100000    0.829976    0.786737    1.299696   -0.212880   -0.012560    0.022831
   11.200000    0.798787    0.789279    1.382504   -0.196932   -0.002700    0.012084
   11.300000    0.786417    0.790162    1.370142   -0.202622   -0.003209    0.012516
   11.400000    0.790576    0.848031    1.467435   -0.195047    0.001266    0.005589
   11.500000    0.831014    0.907945    1.194877   -0.217940   -0.004575    0.009595
   11.600000    1.241963    1.294147    1.322248   -0.240434    0.001644    0.012036
   11.700000    1.593807    1.575257    1.452536   -0.308023    0.006427    0.007608
   11.800000    1.968444    1.976746    1.542511   -0.396832    0.005133    0.001718
   11.900000    2.065151    2.100190    1.678322   -0.530011   -0.004409    0.011162
   12.000000    2.536829    2.580276    1.741515   -0.641382    0.006417    0.003973
   12.100000    2.845897    2.902063    1.678107   -0.282860    0.007866    0.007815
   12.200000    2.896002    2.908899    1.705539   -0.376859    0.008298    0.003092
   12.300000    3.320319    3.272317    2.054050   -0.209283    0.005826    0.000238
   12.400000    3.110694    3.075539    1.799445   -0.318691    0.009468   -0.014266
   12.500000    2.910337    3.027571    1.582174   -0.263565    0.010888   -0.008693
   12.600000    3.013894    3.148911    1.776234   -0.424942    0.016664   -0.007783
   12.700000    2.736719    2.897003    1.723214   -0.341171    0.008018   -0.003162
   12.800000    2.582878    2.833630    1.711440   -0.214268    0.000430   -0.005822
   12.900000    2.676417    2.918693    1.746652   -0.156312   -0.003847    0.006667
   13.000000    2.890094    3.046205    1.802381   -0.148232   -0.030059    0.000324
   13.100000    2.750480    2.918615    1.740114   -0.232599   -0.010599    0.003565
   13.200000    2.922263    3.020251    2.016941   -0.073771   -0.026739    0.005774
   13.300000    3.171883    3.259156    2.241923    0.098393   -0.009845    0.005948
   13.400000    3.329287    3.267700    2.629473   -0.525602    0.012908   -0.075214
   13.500000    3.211483    3.182065    2.222594   -0.386997   -0.009629    0.001001
   13.600000    2.881863    2.909524    1.662328   -0.147106    0.009315    0.010890
   13.700000    2.923396    2.984859    2.013462   -0.189447   -0.015161    0.008964
   13.800000    3.322651    3.204083    2.789184   -0.292832   -0.013784    0.010098
   14.000000    3.326900    3.379399    3.077510    0.006195   -0.010287   -0.002477
   14.500000    2.876656    2.886610    2.684353   -0.058162    0.004136    0.001248
   15.000000    2.323946    2.397349    2.943550    0.009510    0.009343    0.004441
   15.500000    1.860078    1.802973    2.672593    0.006140    0.009646    0.006682
   16.000000    1.243775    1.254869    1.757683    0.026976    0.003339    0.012384
   16.500000    1.156369    1.236175    1.399508   -0.053818   -0.007823   -0.011489
   17.000000    1.132251    1.103125    1.447729   -0.052482    0.001881    0.010955
   17.500000    1.134308    1.028680    1.216435   -0.015400    0.000186   -0.010713
   18.000000    1.063219    1.031488    0.900125    0.052069    0.005412   -0.002356
   18.500000    0.908428    0.855365    0.925862    0.077903   -0.000499    0.000127
   19.000000    0.899330    0.899380    0.699199    0.095380    0.001898    0.001496
   19.500000    0.903182    0.844448    0.674726    0.045181    0.000053    0.000124
   20.000000    0.710242    0.749756    0.711148    0.011103   -0.002131   -0.000827
   20.500000    0.694289    0.708787    0.692268   -0.039330    0.000768   -0.001234
   21.000000    0.574271    0.595138    0.558985    0.002565   -0.000455   -0.001936
   21.500000    0.450719    0.456149    0.440376    0.000114    0.000677   -0.002774
   22.000000    0.407273    0.451164    0.439182    0.010551   -0.000893   -0.001042
   22.500000    0.338273    0.385570    0.420750   -0.000033    0.001200    0.000027
   23.000000    0.299310    0.330994    0.379316    0.019783   -0.001227   -0.000651
   23.500000    0.303637    0.321307    0.354863    0.006512   -0.002525   -0.000677
```

Every transition under 30 eV was moved up by the 1.031 eV that brings the gap to HSE06's, with its dipole kept, and ε₁ was found again. That takes the mean static permittivity from 2.69 to 2.54, with principal values from 2.53 to 2.56.

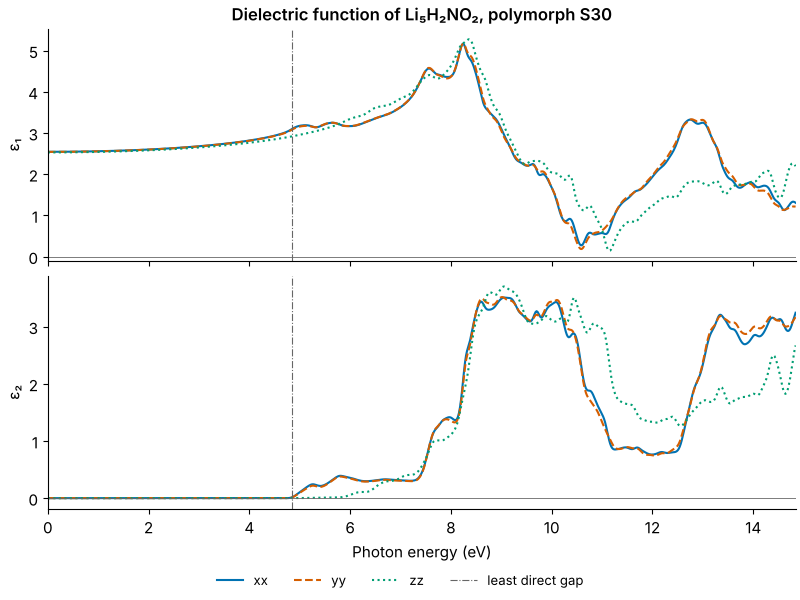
The real (top) and imaginary (bottom) diagonal parts of the dielectric tensor from independent transitions in r²SCAN+rVV10, moved up by 1.03 eV to HSE06's gap, smoothed by 0.05 eV.

The table gives the tensor that results, in the axes above, each value as a mean over 0.02 eV. The complex index is n + ik = √ε, the absorption coefficient is α = 4πk/λ, and the reflectance face on is |(√ε − 1)/(√ε + 1)|². In the table n, k and α are those of the mean of the tensor's diagonal, and R is the mean over its three principal polarisations.

| Energy (eV) | ε₁ xx | ε₁ yy | ε₁ zz | ε₁ xy | ε₁ xz | ε₁ yz | ε₂ xx | ε₂ yy | ε₂ zz | ε₂ xy | ε₂ xz | ε₂ yz | n | k | α (1/µm) | R (%) |
| --- | --- | --- | --- | --- | --- | --- | --- | --- | --- | --- | --- | --- | --- | --- | --- | --- |
| 0.0 | 2.54 | 2.54 | 2.53 | 0.02 | 0.00 | 0.00 | 0.00 | 0.00 | 0.00 | 0.00 | 0.00 | 0.00 | 1.593 | 0.000 | 0.00 | 5.2 |
| 0.5 | 2.55 | 2.54 | 2.53 | 0.02 | 0.00 | 0.00 | 0.00 | 0.00 | 0.00 | 0.00 | 0.00 | 0.00 | 1.594 | 0.000 | 0.00 | 5.2 |
| 1.0 | 2.56 | 2.55 | 2.54 | 0.02 | 0.00 | 0.00 | 0.00 | 0.00 | 0.00 | 0.00 | 0.00 | 0.00 | 1.597 | 0.000 | 0.00 | 5.3 |
| 1.5 | 2.57 | 2.57 | 2.56 | 0.02 | 0.00 | 0.00 | 0.00 | 0.00 | 0.00 | 0.00 | 0.00 | 0.00 | 1.602 | 0.000 | 0.00 | 5.4 |
| 2.0 | 2.60 | 2.60 | 2.58 | 0.02 | 0.00 | 0.00 | 0.00 | 0.00 | 0.00 | 0.00 | 0.00 | 0.00 | 1.609 | 0.000 | 0.00 | 5.5 |
| 2.5 | 2.63 | 2.63 | 2.61 | 0.02 | 0.00 | 0.00 | 0.00 | 0.00 | 0.00 | 0.00 | 0.00 | 0.00 | 1.620 | 0.000 | 0.00 | 5.6 |
| 3.0 | 2.68 | 2.67 | 2.65 | 0.03 | 0.00 | 0.00 | 0.00 | 0.00 | 0.00 | 0.00 | 0.00 | 0.00 | 1.633 | 0.000 | 0.00 | 5.8 |
| 3.5 | 2.74 | 2.73 | 2.70 | 0.04 | 0.00 | 0.00 | 0.00 | 0.00 | 0.00 | 0.00 | 0.00 | 0.00 | 1.650 | 0.000 | 0.00 | 6.0 |
| 3.9 | 2.80 | 2.79 | 2.75 | 0.05 | 0.00 | 0.00 | 0.00 | 0.00 | 0.00 | 0.00 | 0.00 | 0.00 | 1.667 | 0.000 | 0.00 | 6.3 |
| 4.0 | 2.82 | 2.81 | 2.76 | 0.05 | 0.00 | 0.00 | 0.00 | 0.00 | 0.00 | 0.00 | 0.00 | 0.00 | 1.672 | 0.000 | 0.00 | 6.3 |
| 4.1 | 2.84 | 2.83 | 2.78 | 0.05 | 0.00 | 0.00 | 0.00 | 0.00 | 0.00 | 0.00 | 0.00 | 0.00 | 1.678 | 0.000 | 0.00 | 6.4 |
| 4.2 | 2.86 | 2.85 | 2.79 | 0.06 | 0.00 | 0.00 | 0.00 | 0.00 | 0.00 | 0.00 | 0.00 | 0.00 | 1.683 | 0.000 | 0.00 | 6.5 |
| 4.3 | 2.88 | 2.87 | 2.81 | 0.06 | 0.00 | 0.00 | 0.00 | 0.00 | 0.00 | 0.00 | 0.00 | 0.00 | 1.689 | 0.000 | 0.00 | 6.6 |
| 4.4 | 2.90 | 2.90 | 2.83 | 0.07 | 0.00 | 0.00 | 0.00 | 0.00 | 0.00 | 0.00 | 0.00 | 0.00 | 1.696 | 0.000 | 0.00 | 6.7 |
| 4.5 | 2.93 | 2.93 | 2.84 | 0.08 | 0.00 | 0.00 | 0.00 | 0.00 | 0.00 | 0.00 | 0.00 | 0.00 | 1.703 | 0.000 | 0.00 | 6.8 |
| 4.6 | 2.97 | 2.96 | 2.86 | 0.09 | 0.00 | 0.00 | 0.00 | 0.00 | 0.00 | 0.00 | 0.00 | 0.00 | 1.711 | 0.000 | 0.00 | 6.9 |
| 4.7 | 3.01 | 2.99 | 2.88 | 0.11 | 0.00 | 0.00 | 0.00 | 0.00 | 0.00 | 0.00 | 0.00 | 0.00 | 1.721 | 0.000 | 0.00 | 7.0 |
| 4.8 | 3.06 | 3.04 | 2.91 | 0.13 | 0.00 | 0.00 | 0.00 | 0.00 | 0.00 | 0.00 | 0.00 | 0.00 | 1.733 | 0.000 | 0.00 | 7.2 |
| 4.9 | 3.14 | 3.12 | 2.93 | 0.18 | 0.00 | 0.00 | 0.04 | 0.03 | 0.00 | 0.03 | 0.00 | 0.00 | 1.750 | 0.007 | 0.34 | 7.4 |
| 5.0 | 3.18 | 3.16 | 2.95 | 0.19 | -0.01 | 0.00 | 0.11 | 0.09 | 0.00 | 0.10 | 0.00 | 0.00 | 1.760 | 0.019 | 0.97 | 7.6 |
| 5.1 | 3.19 | 3.17 | 2.98 | 0.17 | 0.00 | 0.00 | 0.17 | 0.15 | 0.00 | 0.16 | 0.00 | 0.00 | 1.765 | 0.031 | 1.58 | 7.7 |
| 5.2 | 3.18 | 3.17 | 3.01 | 0.13 | 0.00 | 0.00 | 0.23 | 0.21 | 0.00 | 0.21 | -0.01 | 0.00 | 1.767 | 0.042 | 2.19 | 7.8 |
| 5.3 | 3.13 | 3.13 | 3.04 | 0.04 | 0.00 | 0.00 | 0.24 | 0.22 | 0.01 | 0.22 | -0.01 | -0.01 | 1.761 | 0.044 | 2.36 | 7.7 |
| 5.4 | 3.16 | 3.16 | 3.07 | -0.01 | 0.00 | 0.00 | 0.20 | 0.19 | 0.01 | 0.18 | 0.00 | 0.00 | 1.769 | 0.037 | 2.04 | 7.8 |
| 5.5 | 3.21 | 3.22 | 3.10 | -0.01 | 0.00 | 0.00 | 0.23 | 0.22 | 0.01 | 0.14 | 0.00 | 0.00 | 1.783 | 0.043 | 2.37 | 8.0 |
| 5.6 | 3.25 | 3.25 | 3.14 | 0.00 | 0.00 | 0.00 | 0.29 | 0.28 | 0.01 | 0.13 | 0.00 | 0.00 | 1.793 | 0.053 | 3.04 | 8.1 |
| 5.7 | 3.25 | 3.25 | 3.18 | 0.00 | 0.00 | 0.00 | 0.35 | 0.34 | 0.01 | 0.13 | -0.01 | 0.00 | 1.797 | 0.066 | 3.80 | 8.2 |
| 5.8 | 3.19 | 3.19 | 3.23 | 0.00 | 0.00 | 0.00 | 0.41 | 0.39 | 0.01 | 0.14 | -0.01 | 0.00 | 1.791 | 0.075 | 4.41 | 8.2 |
| 5.9 | 3.17 | 3.17 | 3.29 | -0.02 | 0.00 | 0.00 | 0.38 | 0.36 | 0.02 | 0.14 | -0.01 | 0.00 | 1.792 | 0.071 | 4.25 | 8.2 |
| 6.0 | 3.16 | 3.17 | 3.34 | -0.03 | 0.00 | 0.00 | 0.36 | 0.35 | 0.06 | 0.14 | -0.01 | 0.00 | 1.797 | 0.070 | 4.28 | 8.2 |
| 6.1 | 3.17 | 3.18 | 3.38 | -0.05 | 0.00 | 0.00 | 0.33 | 0.32 | 0.09 | 0.12 | -0.01 | 0.00 | 1.802 | 0.068 | 4.21 | 8.3 |
| 6.2 | 3.21 | 3.22 | 3.41 | -0.05 | 0.00 | 0.00 | 0.31 | 0.30 | 0.11 | 0.10 | 0.00 | 0.00 | 1.811 | 0.066 | 4.14 | 8.4 |
| 6.3 | 3.26 | 3.26 | 3.46 | -0.04 | 0.00 | 0.00 | 0.29 | 0.29 | 0.10 | 0.09 | 0.00 | 0.00 | 1.825 | 0.063 | 3.99 | 8.6 |
| 6.4 | 3.31 | 3.31 | 3.55 | -0.04 | 0.00 | 0.00 | 0.30 | 0.29 | 0.12 | 0.08 | 0.00 | 0.00 | 1.842 | 0.065 | 4.20 | 8.8 |
| 6.5 | 3.35 | 3.36 | 3.62 | -0.03 | 0.00 | 0.00 | 0.31 | 0.30 | 0.19 | 0.08 | 0.00 | 0.00 | 1.857 | 0.072 | 4.74 | 9.1 |
| 6.6 | 3.40 | 3.40 | 3.64 | -0.03 | 0.00 | 0.00 | 0.32 | 0.31 | 0.25 | 0.08 | 0.00 | 0.00 | 1.867 | 0.080 | 5.33 | 9.2 |
| 6.7 | 3.43 | 3.44 | 3.66 | -0.03 | 0.00 | 0.00 | 0.33 | 0.32 | 0.29 | 0.08 | 0.00 | 0.00 | 1.875 | 0.084 | 5.71 | 9.3 |
| 6.8 | 3.48 | 3.48 | 3.69 | -0.03 | 0.00 | 0.00 | 0.32 | 0.31 | 0.30 | 0.07 | 0.00 | 0.00 | 1.886 | 0.083 | 5.69 | 9.5 |
| 6.9 | 3.55 | 3.55 | 3.76 | -0.02 | 0.00 | 0.00 | 0.32 | 0.31 | 0.31 | 0.07 | 0.00 | 0.00 | 1.904 | 0.082 | 5.76 | 9.8 |
| 7.0 | 3.62 | 3.63 | 3.84 | -0.03 | 0.00 | 0.00 | 0.31 | 0.30 | 0.35 | 0.07 | 0.00 | 0.00 | 1.924 | 0.084 | 5.97 | 10.1 |
| 7.1 | 3.72 | 3.72 | 3.88 | -0.03 | 0.00 | 0.00 | 0.31 | 0.30 | 0.41 | 0.06 | 0.00 | 0.00 | 1.944 | 0.087 | 6.25 | 10.4 |
| 7.2 | 3.84 | 3.85 | 3.95 | -0.02 | 0.00 | 0.00 | 0.30 | 0.30 | 0.41 | 0.05 | 0.00 | 0.00 | 1.971 | 0.085 | 6.21 | 10.8 |
| 7.3 | 4.02 | 4.02 | 4.08 | -0.01 | 0.00 | 0.00 | 0.31 | 0.30 | 0.42 | 0.05 | 0.00 | 0.00 | 2.012 | 0.085 | 6.27 | 11.4 |
| 7.4 | 4.27 | 4.27 | 4.25 | 0.02 | 0.01 | 0.00 | 0.39 | 0.38 | 0.52 | 0.02 | 0.00 | 0.00 | 2.067 | 0.104 | 7.82 | 12.2 |
| 7.5 | 4.55 | 4.57 | 4.37 | 0.11 | 0.01 | 0.01 | 0.62 | 0.61 | 0.68 | 0.04 | 0.00 | 0.00 | 2.126 | 0.150 | 11.37 | 13.2 |
| 7.6 | 4.58 | 4.60 | 4.44 | 0.12 | -0.01 | -0.01 | 1.06 | 1.06 | 0.91 | 0.17 | 0.00 | 0.01 | 2.144 | 0.236 | 18.16 | 13.7 |
| 7.7 | 4.38 | 4.38 | 4.30 | 0.11 | 0.00 | 0.00 | 1.23 | 1.25 | 1.03 | 0.21 | 0.00 | 0.00 | 2.104 | 0.277 | 21.64 | 13.4 |
| 7.8 | 4.41 | 4.39 | 4.34 | 0.07 | 0.00 | 0.00 | 1.35 | 1.35 | 1.00 | 0.32 | -0.01 | -0.01 | 2.113 | 0.292 | 23.06 | 13.6 |
| 7.9 | 4.36 | 4.33 | 4.48 | -0.09 | 0.00 | 0.00 | 1.41 | 1.40 | 1.04 | 0.27 | 0.00 | 0.00 | 2.117 | 0.303 | 24.24 | 13.7 |
| 8.0 | 4.33 | 4.33 | 4.62 | -0.22 | 0.01 | 0.01 | 1.44 | 1.36 | 1.10 | 0.38 | -0.01 | -0.01 | 2.126 | 0.306 | 24.78 | 13.9 |
| 8.1 | 4.55 | 4.56 | 4.85 | -0.32 | 0.01 | 0.01 | 1.32 | 1.30 | 1.22 | 0.23 | 0.00 | 0.00 | 2.177 | 0.294 | 24.17 | 14.5 |
| 8.2 | 5.13 | 5.12 | 5.21 | -0.36 | 0.01 | 0.00 | 1.69 | 1.64 | 1.65 | -0.14 | -0.03 | 0.04 | 2.299 | 0.361 | 29.98 | 16.5 |
| 8.3 | 4.73 | 4.78 | 5.24 | 0.18 | 0.03 | -0.02 | 3.17 | 3.03 | 2.07 | -0.97 | -0.01 | 0.02 | 2.297 | 0.600 | 50.50 | 18.5 |
| 8.4 | 4.85 | 4.94 | 5.34 | 0.11 | 0.01 | -0.01 | 2.83 | 2.76 | 2.62 | -0.13 | 0.01 | -0.01 | 2.323 | 0.589 | 50.18 | 18.4 |
| 8.5 | 4.40 | 4.51 | 4.78 | 0.14 | 0.00 | 0.00 | 3.28 | 3.33 | 3.14 | 0.18 | 0.00 | 0.00 | 2.255 | 0.721 | 62.08 | 18.8 |
| 8.6 | 3.93 | 4.07 | 4.37 | -0.07 | 0.00 | -0.01 | 3.51 | 3.55 | 3.34 | 0.22 | 0.00 | -0.01 | 2.180 | 0.795 | 69.30 | 18.9 |
| 8.7 | 3.62 | 3.68 | 4.30 | 0.03 | 0.00 | -0.01 | 3.24 | 3.37 | 3.59 | 0.32 | 0.00 | 0.01 | 2.123 | 0.800 | 70.57 | 18.3 |
| 8.8 | 3.48 | 3.42 | 3.80 | -0.21 | 0.00 | 0.00 | 3.27 | 3.37 | 3.58 | 0.29 | 0.00 | -0.01 | 2.062 | 0.826 | 73.68 | 18.0 |
| 8.9 | 3.38 | 3.36 | 3.60 | -0.19 | 0.00 | 0.00 | 3.34 | 3.38 | 3.47 | 0.04 | 0.01 | -0.01 | 2.035 | 0.834 | 75.25 | 17.8 |
| 9.0 | 3.13 | 3.08 | 3.40 | -0.02 | 0.00 | 0.00 | 3.47 | 3.52 | 3.72 | 0.16 | 0.00 | -0.01 | 2.000 | 0.893 | 81.46 | 18.3 |
| 9.1 | 2.83 | 2.80 | 3.02 | -0.17 | 0.00 | 0.00 | 3.49 | 3.42 | 3.71 | 0.16 | 0.00 | -0.01 | 1.930 | 0.917 | 84.61 | 18.1 |
| 9.2 | 2.58 | 2.61 | 2.82 | -0.08 | 0.00 | 0.01 | 3.54 | 3.49 | 3.67 | 0.25 | 0.00 | 0.00 | 1.887 | 0.945 | 88.12 | 18.2 |
| 9.3 | 2.30 | 2.33 | 2.54 | -0.25 | 0.01 | 0.00 | 3.38 | 3.39 | 3.59 | 0.14 | 0.01 | -0.01 | 1.815 | 0.951 | 89.66 | 17.8 |
| 9.4 | 2.26 | 2.27 | 2.29 | -0.11 | 0.00 | 0.00 | 3.28 | 3.28 | 3.36 | 0.04 | 0.01 | 0.00 | 1.773 | 0.932 | 88.84 | 17.2 |
| 9.5 | 2.16 | 2.18 | 2.20 | -0.24 | 0.00 | 0.00 | 3.12 | 3.14 | 3.07 | 0.16 | 0.01 | -0.01 | 1.728 | 0.899 | 86.59 | 16.3 |
| 9.6 | 2.19 | 2.16 | 2.27 | -0.26 | 0.00 | 0.01 | 3.07 | 3.08 | 3.09 | 0.15 | 0.00 | -0.01 | 1.731 | 0.889 | 86.50 | 16.1 |
| 9.7 | 2.13 | 2.07 | 2.33 | -0.43 | 0.00 | 0.01 | 3.58 | 3.38 | 3.07 | -0.07 | -0.01 | 0.02 | 1.755 | 0.952 | 93.60 | 17.5 |
| 9.8 | 2.06 | 2.12 | 2.27 | -0.08 | 0.02 | 0.00 | 3.07 | 3.13 | 3.14 | -0.13 | 0.01 | 0.00 | 1.722 | 0.903 | 89.73 | 16.3 |
| 9.9 | 1.95 | 2.00 | 2.14 | -0.19 | 0.00 | 0.00 | 3.33 | 3.39 | 3.35 | 0.12 | 0.01 | 0.01 | 1.725 | 0.973 | 97.66 | 17.6 |
| 10.0 | 1.69 | 1.64 | 2.04 | -0.15 | 0.00 | 0.00 | 3.35 | 3.38 | 3.10 | 0.11 | 0.00 | 0.00 | 1.662 | 0.986 | 99.93 | 17.6 |
| 10.1 | 1.40 | 1.45 | 2.04 | -0.22 | -0.01 | 0.01 | 3.49 | 3.52 | 3.08 | 0.08 | 0.00 | 0.00 | 1.638 | 1.026 | 105.07 | 18.4 |
| 10.2 | 0.96 | 0.97 | 1.90 | -0.23 | 0.01 | 0.00 | 3.21 | 3.32 | 3.23 | 0.11 | 0.00 | 0.00 | 1.544 | 1.054 | 108.94 | 18.9 |
| 10.3 | 0.83 | 0.79 | 1.86 | -0.16 | 0.00 | 0.00 | 2.79 | 2.92 | 2.99 | 0.10 | 0.00 | 0.00 | 1.463 | 0.991 | 103.45 | 17.4 |
| 10.4 | 0.96 | 0.70 | 2.14 | -0.14 | 0.00 | 0.00 | 2.90 | 3.02 | 3.44 | 0.06 | 0.01 | 0.00 | 1.522 | 1.025 | 108.03 | 18.4 |
| 10.5 | 0.42 | 0.30 | 1.24 | -0.26 | 0.00 | 0.00 | 2.79 | 2.72 | 3.26 | 0.20 | 0.00 | 0.01 | 1.351 | 1.082 | 115.20 | 19.8 |
| 10.6 | 0.17 | 0.10 | 1.07 | -0.41 | 0.00 | 0.00 | 2.15 | 2.12 | 3.12 | 0.07 | 0.00 | 0.00 | 1.213 | 1.014 | 108.98 | 19.2 |
| 10.7 | 0.55 | 0.42 | 1.19 | -0.37 | -0.01 | 0.00 | 1.81 | 1.73 | 2.81 | 0.02 | 0.00 | 0.00 | 1.216 | 0.870 | 94.33 | 15.0 |
| 10.8 | 0.53 | 0.53 | 1.25 | -0.35 | -0.01 | 0.00 | 1.93 | 1.64 | 3.11 | -0.08 | -0.01 | -0.01 | 1.249 | 0.891 | 97.52 | 15.3 |
| 10.9 | 0.56 | 0.60 | 0.92 | -0.26 | 0.00 | 0.01 | 1.65 | 1.57 | 3.02 | -0.03 | -0.01 | 0.00 | 1.201 | 0.866 | 95.66 | 14.3 |
| 11.0 | 0.58 | 0.63 | 0.76 | -0.30 | -0.01 | 0.01 | 1.47 | 1.31 | 2.99 | -0.06 | -0.01 | 0.00 | 1.159 | 0.830 | 92.55 | 13.5 |
| 11.1 | 0.38 | 0.74 | 0.17 | -0.19 | 0.00 | 0.01 | 1.14 | 1.11 | 2.77 | -0.05 | -0.02 | 0.00 | 1.038 | 0.804 | 90.46 | 13.3 |
| 11.2 | 0.87 | 0.87 | 0.23 | -0.29 | 0.01 | 0.00 | 0.83 | 0.94 | 1.92 | -0.05 | -0.02 | 0.01 | 1.012 | 0.608 | 69.03 | 9.0 |
| 11.3 | 1.14 | 1.15 | 0.55 | -0.29 | 0.01 | 0.00 | 0.86 | 0.86 | 1.72 | -0.07 | -0.02 | 0.01 | 1.103 | 0.519 | 59.47 | 6.8 |
| 11.4 | 1.31 | 1.34 | 0.71 | -0.30 | 0.01 | 0.00 | 0.89 | 0.87 | 1.67 | -0.07 | -0.02 | 0.02 | 1.167 | 0.490 | 56.59 | 6.2 |
| 11.5 | 1.40 | 1.45 | 0.85 | -0.28 | 0.05 | -0.03 | 0.90 | 0.90 | 1.67 | -0.16 | -0.02 | 0.01 | 1.209 | 0.478 | 55.72 | 6.0 |
| 11.6 | 1.52 | 1.52 | 0.90 | -0.25 | 0.04 | -0.02 | 0.84 | 0.87 | 1.68 | -0.08 | 0.02 | -0.01 | 1.235 | 0.458 | 53.86 | 5.8 |
| 11.7 | 1.60 | 1.62 | 0.87 | -0.31 | 0.02 | -0.01 | 0.94 | 0.89 | 1.42 | -0.08 | 0.03 | -0.01 | 1.246 | 0.435 | 51.62 | 5.6 |
| 11.8 | 1.68 | 1.67 | 1.04 | -0.30 | 0.02 | 0.00 | 0.83 | 0.77 | 1.38 | -0.15 | 0.03 | -0.02 | 1.272 | 0.390 | 46.67 | 4.9 |
| 11.9 | 1.78 | 1.85 | 1.13 | -0.28 | 0.00 | 0.00 | 0.78 | 0.76 | 1.33 | -0.18 | 0.03 | -0.01 | 1.311 | 0.364 | 43.94 | 4.8 |
| 12.0 | 1.94 | 1.95 | 1.24 | -0.25 | 0.00 | 0.01 | 0.76 | 0.74 | 1.36 | -0.18 | 0.02 | -0.01 | 1.354 | 0.351 | 42.69 | 5.0 |
| 12.1 | 2.10 | 2.14 | 1.34 | -0.25 | 0.00 | 0.00 | 0.77 | 0.74 | 1.31 | -0.19 | 0.01 | 0.00 | 1.403 | 0.335 | 41.06 | 5.2 |
| 12.2 | 2.18 | 2.26 | 1.42 | -0.24 | 0.00 | 0.01 | 0.82 | 0.80 | 1.39 | -0.19 | 0.01 | 0.00 | 1.440 | 0.349 | 43.13 | 5.7 |
| 12.3 | 2.34 | 2.43 | 1.44 | -0.24 | 0.00 | 0.00 | 0.78 | 0.77 | 1.37 | -0.20 | 0.01 | 0.00 | 1.476 | 0.330 | 41.15 | 6.0 |
| 12.4 | 2.51 | 2.61 | 1.48 | -0.22 | -0.01 | 0.01 | 0.81 | 0.86 | 1.50 | -0.22 | 0.01 | 0.00 | 1.523 | 0.347 | 43.63 | 6.8 |
| 12.5 | 2.79 | 2.84 | 1.43 | -0.25 | 0.00 | 0.01 | 0.81 | 0.89 | 1.29 | -0.22 | 0.01 | -0.01 | 1.567 | 0.319 | 40.39 | 7.0 |
| 12.6 | 3.23 | 3.20 | 1.69 | -0.26 | 0.00 | 0.01 | 1.07 | 1.16 | 1.28 | -0.24 | 0.01 | 0.00 | 1.681 | 0.347 | 44.35 | 8.4 |
| 12.7 | 3.33 | 3.28 | 1.81 | -0.30 | -0.01 | 0.01 | 1.44 | 1.45 | 1.38 | -0.29 | 0.01 | 0.00 | 1.725 | 0.412 | 53.08 | 9.4 |
| 12.8 | 3.33 | 3.39 | 1.82 | -0.27 | -0.01 | 0.00 | 1.88 | 1.87 | 1.52 | -0.38 | 0.00 | 0.00 | 1.759 | 0.499 | 64.80 | 10.6 |
| 12.9 | 3.20 | 3.27 | 1.85 | -0.26 | 0.00 | 0.00 | 2.06 | 2.03 | 1.60 | -0.46 | 0.00 | 0.00 | 1.751 | 0.541 | 70.75 | 10.9 |
| 13.0 | 3.29 | 3.37 | 1.79 | -0.12 | -0.01 | 0.01 | 2.31 | 2.35 | 1.70 | -0.56 | 0.00 | 0.01 | 1.781 | 0.595 | 78.44 | 12.0 |
| 13.1 | 3.13 | 3.17 | 1.71 | 0.19 | 0.00 | 0.00 | 2.77 | 2.83 | 1.69 | -0.47 | 0.00 | 0.01 | 1.772 | 0.686 | 91.06 | 13.1 |
| 13.2 | 2.78 | 2.76 | 1.79 | -0.02 | -0.01 | 0.00 | 3.00 | 3.04 | 1.66 | -0.23 | 0.01 | 0.01 | 1.730 | 0.742 | 99.27 | 13.3 |
| 13.3 | 2.67 | 2.69 | 1.94 | 0.13 | -0.01 | 0.00 | 3.24 | 3.21 | 1.84 | -0.26 | 0.00 | 0.01 | 1.749 | 0.790 | 106.53 | 14.3 |
| 13.4 | 2.12 | 2.21 | 1.49 | -0.01 | -0.02 | 0.00 | 3.11 | 3.10 | 1.93 | -0.32 | -0.01 | 0.01 | 1.624 | 0.836 | 113.50 | 14.2 |
| 13.5 | 1.83 | 1.99 | 1.53 | 0.05 | 0.00 | -0.01 | 3.01 | 3.10 | 1.65 | -0.28 | -0.01 | 0.01 | 1.569 | 0.824 | 112.79 | 13.6 |
| 13.6 | 1.88 | 1.98 | 1.76 | -0.03 | 0.00 | -0.01 | 2.98 | 3.07 | 1.70 | -0.34 | -0.01 | 0.02 | 1.592 | 0.812 | 111.90 | 13.5 |
| 13.7 | 1.63 | 1.70 | 1.72 | 0.14 | 0.01 | -0.01 | 2.83 | 2.99 | 1.69 | -0.35 | 0.00 | 0.01 | 1.533 | 0.817 | 113.46 | 13.4 |
| 13.8 | 1.66 | 1.73 | 1.68 | 0.19 | 0.01 | -0.02 | 2.65 | 2.87 | 1.76 | -0.24 | -0.01 | 0.00 | 1.524 | 0.796 | 111.36 | 12.9 |
| 13.9 | 1.74 | 1.77 | 1.76 | 0.18 | 0.00 | -0.02 | 2.71 | 2.84 | 1.80 | -0.16 | 0.00 | 0.00 | 1.544 | 0.793 | 111.78 | 13.0 |
| 14.0 | 1.79 | 1.73 | 1.81 | 0.10 | 0.00 | -0.02 | 2.91 | 3.03 | 1.90 | -0.13 | 0.01 | -0.01 | 1.572 | 0.831 | 117.96 | 13.9 |
| 14.1 | 1.64 | 1.57 | 1.86 | 0.08 | 0.00 | -0.01 | 2.81 | 2.96 | 1.74 | -0.25 | 0.01 | -0.02 | 1.534 | 0.815 | 116.52 | 13.4 |
| 14.2 | 1.73 | 1.63 | 2.04 | 0.20 | 0.00 | -0.01 | 2.87 | 2.99 | 2.01 | -0.13 | 0.00 | -0.02 | 1.578 | 0.831 | 119.58 | 14.1 |
| 14.3 | 1.73 | 1.57 | 2.14 | 0.08 | -0.01 | 0.01 | 3.05 | 3.12 | 2.16 | 0.03 | 0.00 | -0.01 | 1.602 | 0.867 | 125.59 | 14.9 |
| 14.4 | 1.42 | 1.26 | 1.70 | -0.24 | -0.04 | 0.02 | 3.15 | 3.15 | 2.60 | -0.30 | -0.01 | -0.01 | 1.544 | 0.960 | 140.15 | 16.5 |
| 14.5 | 1.41 | 1.30 | 1.48 | 0.05 | 0.04 | 0.00 | 3.10 | 3.10 | 2.25 | -0.36 | -0.02 | 0.01 | 1.507 | 0.935 | 137.40 | 15.7 |
| 14.6 | 1.04 | 1.06 | 1.51 | 0.30 | 0.01 | 0.00 | 3.01 | 2.96 | 1.74 | -0.33 | 0.01 | 0.01 | 1.422 | 0.904 | 133.80 | 14.9 |
| 14.7 | 1.22 | 1.14 | 2.12 | 0.14 | 0.01 | -0.01 | 2.88 | 3.02 | 1.93 | -0.24 | 0.01 | -0.01 | 1.500 | 0.870 | 129.65 | 14.8 |
| 14.8 | 1.42 | 1.26 | 2.36 | 0.16 | 0.00 | 0.00 | 3.16 | 3.13 | 2.59 | -0.27 | 0.01 | -0.01 | 1.593 | 0.928 | 139.18 | 16.4 |
| 15.0 | 0.84 | 0.74 | 1.88 | 0.32 | -0.01 | 0.01 | 3.32 | 3.45 | 2.90 | -0.07 | 0.00 | -0.01 | 1.513 | 1.065 | 161.94 | 19.2 |
| 15.5 | -0.16 | -0.23 | 0.60 | 0.14 | 0.01 | 0.01 | 2.95 | 2.97 | 2.77 | -0.08 | 0.00 | 0.00 | 1.218 | 1.190 | 186.91 | 23.3 |
| 16.0 | -0.31 | -0.35 | 0.92 | 0.08 | 0.00 | 0.01 | 2.36 | 2.46 | 3.00 | 0.02 | 0.01 | 0.01 | 1.160 | 1.124 | 182.22 | 23.0 |
| 16.5 | -0.48 | -0.53 | -0.63 | 0.15 | 0.00 | 0.00 | 1.90 | 1.84 | 2.78 | -0.01 | 0.01 | 0.01 | 0.921 | 1.180 | 197.34 | 27.7 |
| 17.0 | -0.33 | -0.40 | -0.71 | 0.09 | 0.00 | 0.00 | 1.27 | 1.28 | 1.85 | 0.03 | 0.01 | 0.00 | 0.728 | 1.006 | 173.35 | 27.1 |
| 17.5 | 0.00 | -0.02 | -0.28 | 0.00 | -0.02 | -0.01 | 1.14 | 1.21 | 1.41 | -0.03 | -0.01 | -0.01 | 0.760 | 0.823 | 145.92 | 19.4 |
| 18.0 | 0.02 | 0.06 | -0.20 | 0.07 | 0.00 | 0.00 | 1.15 | 1.08 | 1.44 | -0.07 | 0.01 | 0.00 | 0.768 | 0.795 | 144.98 | 18.1 |
| 18.5 | 0.16 | 0.10 | -0.19 | 0.19 | -0.01 | 0.00 | 1.11 | 1.02 | 1.24 | -0.03 | -0.01 | 0.00 | 0.758 | 0.743 | 139.28 | 17.0 |
| 19.0 | 0.06 | 0.12 | -0.15 | 0.13 | 0.00 | 0.00 | 1.08 | 1.02 | 0.91 | 0.02 | 0.00 | 0.00 | 0.713 | 0.704 | 135.62 | 17.4 |
| 19.5 | 0.20 | 0.14 | 0.14 | 0.12 | 0.00 | 0.00 | 0.89 | 0.86 | 0.94 | 0.04 | 0.00 | 0.00 | 0.730 | 0.613 | 121.11 | 13.5 |
| 20.0 | 0.13 | 0.17 | -0.13 | 0.06 | 0.00 | 0.00 | 0.90 | 0.90 | 0.76 | 0.07 | 0.00 | 0.00 | 0.675 | 0.632 | 128.06 | 16.4 |
| 20.5 | 0.12 | 0.19 | 0.11 | -0.03 | 0.00 | 0.00 | 0.90 | 0.84 | 0.67 | 0.05 | 0.00 | 0.00 | 0.691 | 0.582 | 120.83 | 13.7 |
| 21.0 | 0.11 | 0.15 | 0.17 | 0.00 | 0.00 | 0.00 | 0.71 | 0.75 | 0.72 | 0.01 | 0.00 | 0.00 | 0.665 | 0.546 | 116.29 | 13.4 |
| 21.5 | 0.07 | 0.11 | 0.14 | -0.01 | 0.00 | 0.00 | 0.73 | 0.74 | 0.70 | -0.03 | 0.00 | 0.00 | 0.648 | 0.559 | 121.82 | 14.4 |
| 22.0 | 0.07 | 0.12 | 0.16 | 0.04 | 0.00 | 0.00 | 0.59 | 0.60 | 0.56 | 0.00 | 0.00 | 0.00 | 0.598 | 0.489 | 108.97 | 14.4 |
| 22.5 | 0.15 | 0.19 | 0.17 | 0.02 | 0.00 | 0.00 | 0.46 | 0.46 | 0.46 | 0.00 | 0.00 | 0.00 | 0.574 | 0.401 | 91.40 | 13.0 |
| 23.0 | 0.21 | 0.25 | 0.26 | 0.03 | 0.00 | 0.00 | 0.42 | 0.46 | 0.45 | 0.01 | 0.00 | 0.00 | 0.610 | 0.364 | 84.88 | 10.5 |
| 23.5 | 0.30 | 0.32 | 0.28 | 0.01 | 0.00 | 0.00 | 0.34 | 0.37 | 0.40 | 0.00 | 0.00 | 0.00 | 0.622 | 0.297 | 70.82 | 8.5 |
| 24.0 | 0.34 | 0.34 | 0.32 | 0.00 | 0.00 | 0.00 | 0.31 | 0.34 | 0.37 | 0.02 | 0.00 | 0.00 | 0.637 | 0.267 | 64.84 | 7.4 |
| 24.5 | 0.45 | 0.42 | 0.37 | 0.01 | 0.00 | 0.00 | 0.30 | 0.31 | 0.36 | 0.01 | 0.00 | 0.00 | 0.685 | 0.236 | 58.58 | 5.4 |
| 25.0 | 0.48 | 0.48 | 0.41 | 0.01 | 0.00 | 0.00 | 0.36 | 0.36 | 0.35 | 0.01 | 0.00 | 0.00 | 0.719 | 0.246 | 62.29 | 4.7 |

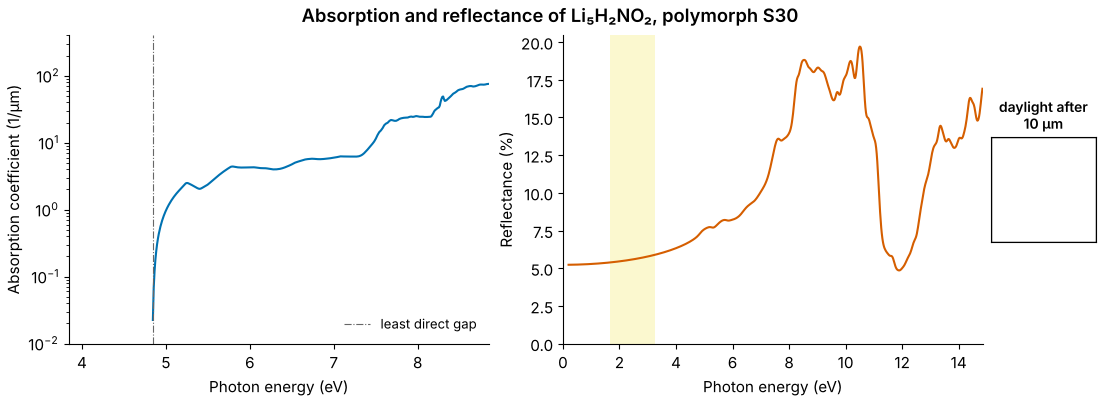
The absorption coefficient of the mean permittivity (left), and the reflectance face on as a mean over polarisations, smoothed by 0.05 eV (middle), moved up by 1.03 eV to HSE06's gap. Yellow marks the visible range. The square is the colour of daylight after 10 µm of the crystal, with no loss to reflection.

Daylight that has passed 10 µm of the crystal has the CIELAB coordinates L* 100, a* 0, b* 0, which is colourless. With no shift it has L* 100, a* 0, b* 0, which is colourless. Daylight and the eye are the CIE's standards, D65 and the observer of 1931.

These are the most prominent peaks of the mean ε₂ between bands below 15 eV, after smoothing by 0.1 eV. The shares are those of the transitions within 0.25 eV of each, by the shells on which they start and end.

| Energy (eV) | ε₂ | Largest shares |
| --- | --- | --- |
| 9.08 | 3.54 | O p → O p 22%, O p → Li p 18% and O p → O s 12% |

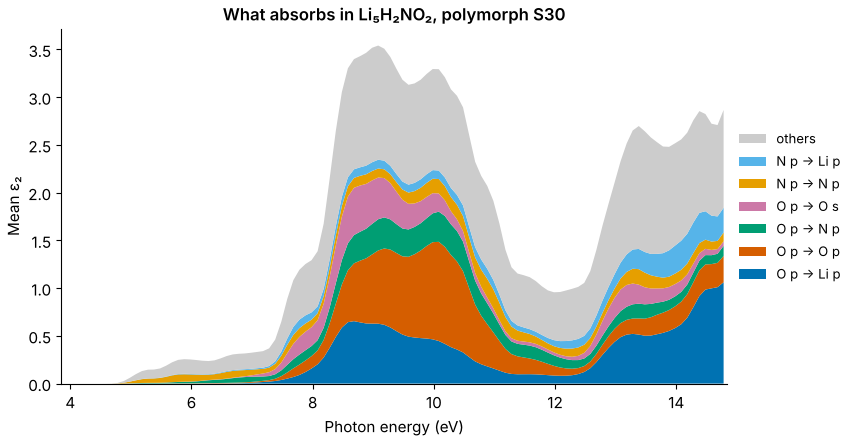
The mean ε₂, moved up by 1.03 eV to HSE06's gap, smoothed by 0.1 eV and split by the shells on which its transitions start and end. The shares are those at the coarser mesh's points, by the states' weights in the atoms' spheres.

#### Energy loss and films

A fast electron loses energy in proportion to −Im(1/ε), which peaks at a plasmon, where ε₁ passes through zero. A peak at which ε₁ stays far from zero comes from transitions between bands, and the main plasmon can lie above the range shown. Local fields, which are left out, move such peaks, and transitions above 30 eV count here only by their static part.

A free-standing film of thickness d passes the share |(1 − r²) e^(iδ) / (1 − r² e^(2iδ))|² of the light, with r = (√ε − 1)/(√ε + 1) and δ = 2π √ε d/λ. The table gives it in %, for the mean permittivity.

| Wavelength (nm) | 50 nm | 200 nm | 1000 nm |
| --- | --- | --- | --- |
| 193 | 77.6 | 36.6 | 1.1 |
| 248 | 78.5 | 75.4 | 33.2 |
| 355 | 78.8 | 95.2 | 85.3 |
| 405 | 80.8 | 81.4 | 98.7 |
| 486 | 84.1 | 84.1 | 84.3 |
| 589 | 87.7 | 98.0 | 80.4 |
| 656 | 89.5 | 99.9 | 97.8 |
| 1064 | 95.3 | 82.4 | 100.0 |
| 1550 | 97.7 | 82.2 | 99.2 |
| 2500 | 99.1 | 89.3 | 88.1 |

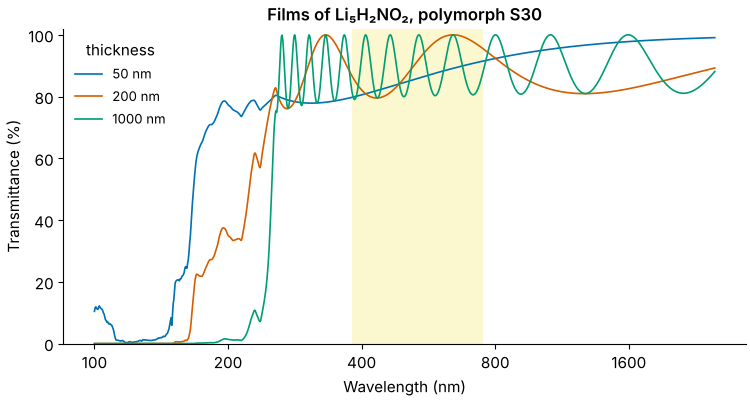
The transmittance of free-standing films of fine grains, with their interference fringes, moved up by 1.03 eV to HSE06's gap. Yellow marks the visible range.

#### Refractive index

Under the gap the principal indices are the roots of the tensor's eigenvalues, and the birefringence is the greatest less the least. The lattice's part, which lowers the index in the infrared, is left out.

| Wavelength (nm) | Least | Middle | Greatest | Mean | Birefringence |
| --- | --- | --- | --- | --- | --- |
| 355 | 1.642 | 1.642 | 1.664 | 1.650 | 0.022 |
| 405 | 1.628 | 1.629 | 1.647 | 1.635 | 0.018 |
| 486 | 1.615 | 1.616 | 1.631 | 1.621 | 0.015 |
| 589 | 1.607 | 1.607 | 1.620 | 1.611 | 0.013 |
| 656 | 1.603 | 1.604 | 1.616 | 1.608 | 0.013 |
| 1064 | 1.594 | 1.595 | 1.605 | 1.598 | 0.011 |
| 1550 | 1.591 | 1.592 | 1.602 | 1.595 | 0.011 |
| 2500 | 1.590 | 1.591 | 1.600 | 1.594 | 0.010 |
| 5000 | 1.589 | 1.590 | 1.599 | 1.593 | 0.010 |

The Abbe number is (n₅₈₉ − 1)/(n₄₈₆ − n₆₅₆) = 0.6113/0.01319 = 46. Infrared phonons and excitons, which are missing, would both lower it.

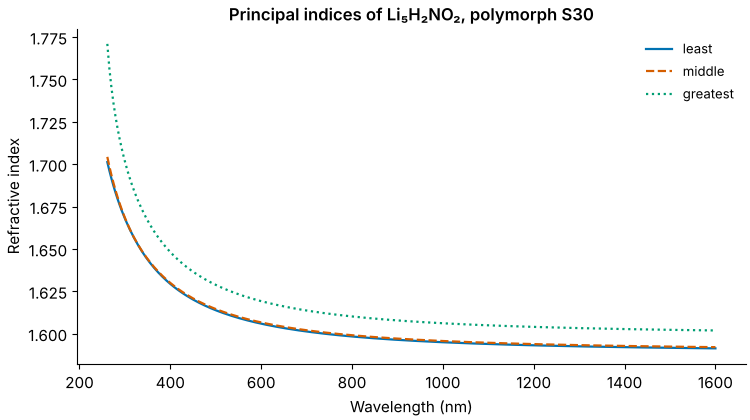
The three principal refractive indices where the crystal doesn't absorb by direct transitions, moved up by 1.03 eV to HSE06's gap. The lattice's part is left out.

Up to 3.63 eV the mean permittivity fits Sellmeier's form n² = 1.6058 + 0.9308 λ²/(λ² − 0.02083), with λ in µm, and misses by 7.9e-05 as a root mean square. From it come the group index, n − λ dn/dλ, and the dispersion of the group velocity, λ³/(2πc²) d²n/dλ². The lattice's part, which turns the dispersion negative in the infrared, is left out.

| Wavelength (nm) | Index | Group index | Dispersion (fs²/mm) |
| --- | --- | --- | --- |
| 355 | 1.650 | 1.783 | 312 |
| 405 | 1.635 | 1.730 | 240 |
| 486 | 1.621 | 1.682 | 176 |
| 589 | 1.611 | 1.651 | 132 |
| 656 | 1.607 | 1.638 | 114 |
| 1064 | 1.598 | 1.609 | 64 |
| 1550 | 1.595 | 1.600 | 43 |
| 2500 | 1.594 | 1.596 | 26 |

#### Excitons

The band structure's run gave the edges' curvatures along x, y and z, as inverse masses in units of the free electron's: 0.924, 0.882, 0.000 for holes and 1.606, 1.501, 0.010 for electrons. Their means are 0.602 and 1.039, so the reduced mass is μ = 1/(0.602 + 1.039) = 0.609. With the electronic permittivity ε = 2.54, the hydrogen model binds an exciton by 13.606 eV × μ/ε² = 1289 meV, at a radius of 0.529 Å × ε/μ = 2.2 Å. That radius is under 8 Å, the least at which the model is trusted here, so the number only says that the exciton is tightly bound.

#### Error bars

Each value was found again from the coarser mesh's spectrum, and with the gap raised by its own error bar. Its error bar is the root of the sum of the two changes' squares. That covers the sampling of the Brillouin zone alone. The last column has each value with r²SCAN+rVV10's own gap, and so shows how much it hangs on the functional. Neither covers excitons, local fields or the lattice's motion.

|  | Finer mesh | Coarser mesh | Gap raised by its error bar | ± | With no shift |
| --- | --- | --- | --- | --- | --- |
| Mean electronic permittivity after the shift | 2.537 | 2.534 | 2.535 | 0.003 | 2.688 |
| Least principal permittivity | 2.525 | 2.518 | 2.523 | 0.007 | 2.671 |
| Greatest principal permittivity | 2.557 | 2.554 | 2.555 | 0.004 | 2.717 |
| Mean index at 589 nm | 1.6113 | 1.6104 | 1.6106 | 0.0011 | 1.6658 |
| Birefringence at 589 nm without local fields | 0.0134 | 0.0145 | 0.0134 | 0.0011 | 0.0203 |
| Abbe number | 46.3 | 46.8 | 46.5 | 0.5 | 34.3 |
| Energy at which absorption first reaches 1 per µm (eV) | 5.005 | 5.095 | 5.019 | 0.091 | 4.018 |
| Absorption 0.5 eV above the least direct gap (1/µm) | 2.20 | 1.95 | 2.21 | 0.25 | 1.76 |
| Absorption 1 eV above the least direct gap (1/µm) | 4.30 | 3.64 | 4.31 | 0.66 | 3.51 |
| Reflectance at 589 nm (%) | 5.48 | 5.47 | 5.47 | 0.01 | 6.24 |

The error bar of HSE06's gaps is the 0.0144 eV between its two meshes, and covers the mesh alone.

#### Limits

The shift rests on HSE06. Another hybrid can give another gap, which the error bars don't cover.

The exciton's radius is too small for the hydrogen model, so its binding is only a rough size.

Local fields differ between the axes, so they can change the birefringence by far more than its error bar here. A self-consistent response to a field includes them, and this spectrum doesn't.



Further known sources of error: the limited number of empty bands.

## Carrier masses of Li5H2NO2 (S30)

The bands are VASP's, in r²SCAN, with a Hubbard U where the polymorph has one.

The values are those of state S30, which stands for the polymorph.

### The bands

The cell, in Å, is the one relaxed in r²SCAN+rVV10, with 40 atoms. Tensors below are in its Cartesian frame, directions in square brackets are the nearest short multiples of its vectors, within 8°, and k-points are fractions of its reciprocal vectors.

```
    3.2884    -0.0007     0.0000
    0.0274     3.2935     0.0015
    1.6383     0.0006    28.7776
```

The density was found in r²SCAN without spin–orbit coupling, in VASP, with plane waves to 500 eV on an 8×8×2 mesh. rVV10, which serves the forces, is left out.

VASP printed these iterations, with the energy, its change and the residuals:

```
       N       E                     dE             d eps       ncg     rms          rms(c)
DAV:   1    -0.251193003922E+03   -0.25119E+03   -0.41272E+00 18984   0.137E+01    0.424E+00
DAV:   2    -0.251185780018E+03    0.72239E-02   -0.52975E-01 18504   0.348E+00    0.285E+00
DAV:   3    -0.251118397150E+03    0.67383E-01   -0.76890E-02 21144   0.280E+00    0.419E-01
DAV:   4    -0.251116967020E+03    0.14301E-02   -0.38993E-02 18112   0.821E-01    0.262E-01
DAV:   5    -0.251112117335E+03    0.48497E-02   -0.69312E-03 20432   0.451E-01    0.174E-01
DAV:   6    -0.251112073959E+03    0.43376E-04   -0.10683E-03 20568   0.187E-01    0.123E-01
DAV:   7    -0.251110395697E+03    0.16783E-02   -0.15057E-03 21416   0.540E-01    0.864E-02
DAV:   8    -0.251110619339E+03   -0.22364E-03   -0.12623E-03 20040   0.192E-01    0.341E-02
DAV:   9    -0.251110634796E+03   -0.15458E-04   -0.18943E-04 17408   0.655E-02    0.278E-02
DAV:  10    -0.251110634844E+03   -0.47849E-07   -0.16555E-05 11168   0.482E-02
   1 F= -.25111063E+03 E0= -.25111063E+03  d E =-.114916E-10
```

Transport needs the bands' slopes within a few kT of each edge, which a uniform mesh smooths over where a valley is narrow. So the levels were found on a 12×12×2 mesh, and its spacing was then halved, up to three times, wherever a band bends sharply near an edge. That gave 161 distinct k-points, 148 of them on the uniform mesh. 10 valence and 4 conduction bands come within 1.2 eV of the edges, and BoltzTraP2 fitted each by a Fourier series that reaches 106 Å in real space. The density, the levels and the fit took 1393 s on 16 CPUs (AMD EPYC).

These are the levels in eV that VASP returned at the 55 k-points that come nearest to either edge, with the nearest first. V1 is the highest valence level and C1 the lowest conduction level.

| k | V3 | V2 | V1 | C1 | C2 | C3 |
| --- | --- | --- | --- | --- | --- | --- |
| (0, 0, 0) | 1.1773 | 1.1807 | 1.2034 | 5.0964 | 5.6072 | 6.1442 |
| (0, 0, 0.5) | 1.1773 | 1.1808 | 1.2034 | 5.0968 | 5.6066 | 6.1495 |
| (0, 0, 0.25) | 1.1773 | 1.1808 | 1.2034 | 5.0966 | 5.6069 | 6.1467 |
| (0, 0.042, 0.5) | 1.1573 | 1.1616 | 1.1829 | 5.1324 | 5.6451 | 6.2018 |
| (0, 0.042, 0) | 1.1573 | 1.1616 | 1.1828 | 5.1321 | 5.6458 | 6.1970 |
| (0, 0.042, 0.25) | 1.1573 | 1.1616 | 1.1828 | 5.1322 | 5.6454 | 6.1992 |
| (0, 0.042, −0.25) | 1.1573 | 1.1616 | 1.1828 | 5.1322 | 5.6454 | 6.1992 |
| (0.042, 0, 0) | 1.1594 | 1.1620 | 1.1818 | 5.1345 | 5.6459 | 6.1970 |
| (0.042, 0, 0.25) | 1.1593 | 1.1622 | 1.1818 | 5.1347 | 5.6456 | 6.1989 |
| (0.042, 0, 0.5) | 1.1591 | 1.1623 | 1.1818 | 5.1348 | 5.6452 | 6.2019 |
| (0.042, 0, −0.25) | 1.1593 | 1.1622 | 1.1818 | 5.1347 | 5.6455 | 6.1996 |
| (0.042, 0.042, 0) | 1.1368 | 1.1453 | 1.1515 | 5.1751 | 5.6828 | 6.2486 |
| (0.042, 0.042, 0.25) | 1.1368 | 1.1453 | 1.1514 | 5.1752 | 5.6825 | 6.2503 |
| (0.042, 0.042, 0.5) | 1.1369 | 1.1453 | 1.1514 | 5.1753 | 5.6820 | 6.2530 |
| (0.042, 0.042, −0.25) | 1.1368 | 1.1453 | 1.1514 | 5.1752 | 5.6824 | 6.2509 |
| (0, 0.083, 0) | 1.1052 | 1.1090 | 1.1262 | 5.2347 | 5.7567 | 6.3506 |
| (0, 0.083, 0.5) | 1.1052 | 1.1093 | 1.1260 | 5.2349 | 5.7560 | 6.3544 |
| (0.083, 0, 0) | 1.1080 | 1.1117 | 1.1225 | 5.2435 | 5.7571 | 6.3505 |
| (0.083, 0, 0.5) | 1.1083 | 1.1116 | 1.1225 | 5.2437 | 5.7565 | 6.3550 |
| (0.083, −0.083, 0) | 1.0498 | 1.0586 | 1.0800 | 5.3537 | 5.8975 | 6.5517 |
| (0.083, −0.083, 0.5) | 1.0498 | 1.0586 | 1.0800 | 5.3538 | 5.8970 | 6.5557 |
| (0.083, 0.083, 0) | 1.0160 | 1.0252 | 1.0541 | 5.3871 | 5.8911 | 6.5470 |
| (0.083, 0.083, 0.5) | 1.0146 | 1.0256 | 1.0541 | 5.3873 | 5.8905 | 6.5497 |
| (0.167, 0, 0) | 0.9395 | 0.9468 | 0.9543 | 5.6158 | 6.1462 | 6.9057 |
| (0, 0.167, 0.5) | 0.9399 | 0.9450 | 0.9535 | 5.5961 | 6.1442 | 6.9077 |
| (0.167, 0, 0.5) | 0.9381 | 0.9491 | 0.9532 | 5.6159 | 6.1459 | 6.9094 |
| (0, 0.167, 0) | 0.9382 | 0.9478 | 0.9524 | 5.5960 | 6.1446 | 6.9061 |
| (0.083, −0.167, 0) | 0.8899 | 0.8972 | 0.9206 | 5.6854 | 6.2568 | 7.0721 |
| (0.083, −0.167, 0.5) | 0.8898 | 0.8973 | 0.9206 | 5.6855 | 6.2564 | 7.0845 |
| (0.167, −0.083, 0) | 0.8923 | 0.9029 | 0.9129 | 5.6976 | 6.2579 | 7.0728 |
| (0.167, −0.083, 0.5) | 0.8923 | 0.9030 | 0.9129 | 5.6977 | 6.2575 | 7.0846 |
| (0.167, 0.083, 0) | 0.8421 | 0.8559 | 0.8985 | 5.7333 | 6.2469 | 7.0631 |
| (0.167, 0.083, 0.5) | 0.8404 | 0.8569 | 0.8984 | 5.7333 | 6.2464 | 7.0749 |
| (0.083, 0.167, 0) | 0.8422 | 0.8536 | 0.8950 | 5.7223 | 6.2458 | 7.0625 |
| (0.083, 0.167, 0.5) | 0.8406 | 0.8546 | 0.8950 | 5.7223 | 6.2454 | 7.0747 |
| (0.25, 0, 0) | 0.7531 | 0.7717 | 0.7808 | 6.0957 | 6.6666 | 7.4954 |
| (0.25, 0, 0.5) | 0.7532 | 0.7717 | 0.7808 | 6.0957 | 6.6665 | 7.5046 |
| (0, 0.25, 0) | 0.7588 | 0.7688 | 0.7729 | 6.0893 | 6.6639 | 7.4883 |
| (0, 0.25, 0.5) | 0.7589 | 0.7690 | 0.7727 | 6.0894 | 6.6637 | 7.5202 |
| (0.167, −0.167, 0) | 0.7286 | 0.7432 | 0.7610 | 5.9602 | 6.5336 | 7.2791 |
| (0.167, −0.167, 0.5) | 0.7286 | 0.7433 | 0.7610 | 5.9603 | 6.5331 | 7.3050 |
| (0.167, 0.167, 0) | 0.6759 | 0.6868 | 0.7376 | 5.9946 | 6.5142 | 7.2570 |
| (0.167, 0.167, 0.5) | 0.6771 | 0.6859 | 0.7376 | 5.9948 | 6.5134 | 7.2932 |
| (0.083, −0.25, 0) | 0.7083 | 0.7100 | 0.7345 | 6.1523 | 6.7356 | 7.5065 |
| (0.083, −0.25, 0.5) | 0.7079 | 0.7104 | 0.7345 | 6.1523 | 6.7353 | 7.5380 |
| (0.25, −0.083, 0) | 0.7138 | 0.7174 | 0.7259 | 6.1527 | 6.7375 | 7.5133 |
| (0.25, −0.083, 0.5) | 0.7138 | 0.7173 | 0.7259 | 6.1527 | 6.7373 | 7.5237 |
| (0.25, 0.083, 0) | 0.6717 | 0.6814 | 0.7206 | 6.1713 | 6.7247 | 7.4978 |
| (0.25, 0.083, 0.5) | 0.6717 | 0.6815 | 0.7206 | 6.1713 | 6.7245 | 7.5147 |
| (0.083, 0.25, 0) | 0.6699 | 0.6770 | 0.7132 | 6.1713 | 6.7230 | 7.4919 |
| (0.083, 0.25, 0.5) | 0.6697 | 0.6770 | 0.7132 | 6.1714 | 6.7226 | 7.5310 |
| (0.333, 0, 0) | 0.6109 | 0.6278 | 0.6400 | 6.6024 | 7.2433 | 8.0518 |
| (0.333, 0, 0.5) | 0.6081 | 0.6294 | 0.6394 | 6.6024 | 7.2433 | 8.0464 |
| (0, 0.333, 0.5) | 0.6137 | 0.6218 | 0.6306 | 6.6593 | 7.2399 | 8.0766 |
| (0, 0.333, 0) | 0.6127 | 0.6239 | 0.6295 | 6.6593 | 7.2400 | 8.0390 |

BoltzTraP2 returned 1.2034 eV for the valence band's top and 5.0964 eV for the conduction band's bottom. Their difference is a gap of 3.893 eV, against 3.814 eV in the run that relaxed the cell, which had rVV10 and other settings. A semilocal gap is too narrow, and a hybrid functional widens it by mixing in exact exchange. In separate runs in our DFT code, the dielectric-dependent hybrid of r²SCAN made this state's gap 2.920 eV wider than r²SCAN did, so for transport the two sides were moved that much further apart. That matters only for carriers that heat excites across it, and leaves the masses as they are.

A series can swing between its points, so 20 further k-points beside the edges were calculated and kept out of the fit:

| k | V1 calculated | V1 fitted | C1 calculated | C1 fitted |
| --- | --- | --- | --- | --- |
| (0.002, −0.006, −0.022) | 1.2031 | 1.2030 | 5.0972 | 5.0972 |
| (−0.013, −0.004, 0.056) | 1.2007 | 1.2005 | 5.1008 | 5.1008 |
| (−0.008, 0.016, −0.141) | 1.2004 | 1.2007 | 5.1027 | 5.1027 |
| (−0.034, 0.029, 0.114) | 1.1847 | 1.1860 | 5.1362 | 5.1360 |
| (0.002, −0.006, 0.478) | 1.2030 | 1.2031 | 5.0976 | 5.0976 |
| (−0.013, −0.004, −0.444) | 1.2007 | 1.2005 | 5.1011 | 5.1012 |
| (−0.008, 0.016, 0.359) | 1.2004 | 1.2008 | 5.1029 | 5.1030 |
| (−0.034, 0.029, −0.387) | 1.1846 | 1.1860 | 5.1364 | 5.1362 |
| (0.002, 0.077, −0.022) | 1.1349 | 1.1350 | 5.2171 | 5.2169 |
| (−0.013, 0.079, 0.056) | 1.1369 | 1.1362 | 5.2216 | 5.2215 |
| (−0.008, 0.099, −0.141) | 1.1005 | 1.0997 | 5.2885 | 5.2894 |
| (−0.034, 0.113, 0.114) | 1.0746 | 1.0718 | 5.3545 | 5.3565 |
| (0.002, 0.077, 0.478) | 1.1348 | 1.1349 | 5.2173 | 5.2172 |
| (−0.013, 0.079, −0.444) | 1.1368 | 1.1361 | 5.2217 | 5.2217 |
| (−0.008, 0.099, 0.359) | 1.1004 | 1.0996 | 5.2886 | 5.2895 |
| (−0.034, 0.113, −0.387) | 1.0745 | 1.0719 | 5.3546 | 5.3565 |
| (0.086, −0.006, −0.022) | 1.1204 | 1.1198 | 5.2509 | 5.2509 |
| (0.07, −0.004, 0.056) | 1.1459 | 1.1454 | 5.2018 | 5.2018 |
| (0.075, 0.016, −0.141) | 1.1272 | 1.1287 | 5.2260 | 5.2259 |
| (0.049, 0.029, 0.114) | 1.1549 | 1.1546 | 5.1715 | 5.1716 |

Over all the bands, weighted by how near each level is to its edge, the root mean square miss is 0.9 meV. The series doesn't overshoot the calculated edges.

### Valleys and band edges

A valley is a minimum of a band's distance from the gap. Minima with a barrier of under 15 meV between them count as one valley, which is placed at a point of symmetry if it holds one, and its depth is that of its lowest point. These lie within 0.3 eV of their edge. Copies are those that symmetry makes, less any that are joined in that way, and more copies or bands hold more carriers at the same energy.

| Carriers | k | Depth (eV) | Copies | Bands |
| --- | --- | --- | --- | --- |
| holes | (0, 0, 0) | 0.000 | 1 | 1 |
| holes | (0, 0, 0.5) | 0.023 | 1 | 2 |
| holes | (0, 0, 0) | 0.026 | 1 | 1 |
| electrons | (0, 0, 0) | 0.000 | 1 | 1 |

The highest valence band is 1.53 eV wide among the calculated points, and the lowest conduction band 2.83 eV.

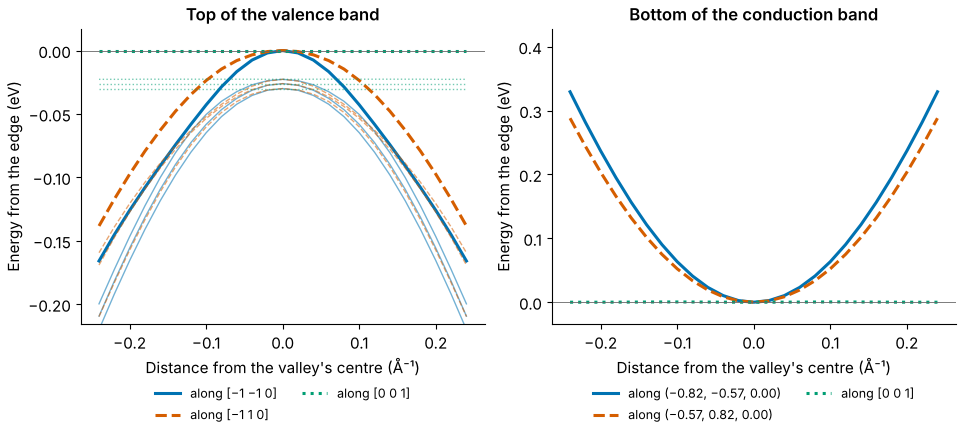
The interpolated bands of Li5H2NO2 (S30) near each edge, in r²SCAN, along the three principal axes of that side's conductivity. Thick lines are the band at the edge, and thin ones any of the next three that come into view. The two panels have their own scales.

The band at the holes' edge, in eV from that edge, through k = (0, 0, 0):

| Distance (Å⁻¹) | Along [−1 −1 0] | Along [−1 1 0] | Along [0 0 1] |
| --- | --- | --- | --- |
| −0.24 | −0.1659 | −0.1383 | 0.0000 |
| −0.22 | −0.1452 | −0.1172 | 0.0000 |
| −0.20 | −0.1260 | −0.0975 | 0.0000 |
| −0.18 | −0.1080 | −0.0793 | 0.0000 |
| −0.16 | −0.0908 | −0.0628 | 0.0000 |
| −0.14 | −0.0742 | −0.0478 | 0.0000 |
| −0.12 | −0.0582 | −0.0347 | 0.0000 |
| −0.10 | −0.0428 | −0.0236 | 0.0000 |
| −0.08 | −0.0286 | −0.0146 | 0.0000 |
| −0.06 | −0.0166 | −0.0079 | 0.0000 |
| −0.04 | −0.0075 | −0.0034 | 0.0000 |
| −0.02 | −0.0019 | −0.0008 | 0.0000 |
| 0.00 | 0.0000 | 0.0000 | 0.0000 |
| 0.02 | −0.0019 | −0.0008 | 0.0000 |
| 0.04 | −0.0075 | −0.0034 | 0.0000 |
| 0.06 | −0.0166 | −0.0079 | 0.0000 |
| 0.08 | −0.0286 | −0.0146 | 0.0000 |
| 0.10 | −0.0428 | −0.0236 | 0.0000 |
| 0.12 | −0.0582 | −0.0347 | 0.0000 |
| 0.14 | −0.0742 | −0.0478 | 0.0000 |
| 0.16 | −0.0908 | −0.0628 | 0.0000 |
| 0.18 | −0.1080 | −0.0793 | 0.0000 |
| 0.20 | −0.1260 | −0.0975 | 0.0000 |
| 0.22 | −0.1452 | −0.1172 | 0.0000 |
| 0.24 | −0.1659 | −0.1383 | 0.0000 |

Its rise is its mean move away from the gap at ±0.04 Å⁻¹, and a parabola has m/mₑ = 3.81 eV Å² × k² over that rise. These masses are the fitted series' at this one point, and the next section's average over all the warm carriers.

| Along | Rise (meV) | Mass (mₑ) |
| --- | --- | --- |
| [−1 −1 0] | 7.50 | 0.81 |
| [−1 1 0] | 3.40 | 1.8 |
| [0 0 1] | 0.00 | flat |

The band at the electrons' edge, in eV from that edge, through k = (0, 0, 0):

| Distance (Å⁻¹) | Along (−0.82, −0.57, 0.00) | Along (−0.57, 0.82, 0.00) | Along [0 0 1] |
| --- | --- | --- | --- |
| −0.24 | 0.3294 | 0.2880 | 0.0000 |
| −0.22 | 0.2817 | 0.2442 | 0.0000 |
| −0.20 | 0.2368 | 0.2034 | 0.0000 |
| −0.18 | 0.1949 | 0.1658 | 0.0001 |
| −0.16 | 0.1563 | 0.1318 | 0.0002 |
| −0.14 | 0.1213 | 0.1015 | 0.0003 |
| −0.12 | 0.0903 | 0.0750 | 0.0004 |
| −0.10 | 0.0634 | 0.0523 | 0.0004 |
| −0.08 | 0.0410 | 0.0337 | 0.0003 |
| −0.06 | 0.0232 | 0.0191 | 0.0002 |
| −0.04 | 0.0104 | 0.0085 | 0.0001 |
| −0.02 | 0.0026 | 0.0021 | 0.0000 |
| 0.00 | 0.0000 | 0.0000 | 0.0000 |
| 0.02 | 0.0026 | 0.0021 | 0.0000 |
| 0.04 | 0.0104 | 0.0085 | 0.0001 |
| 0.06 | 0.0232 | 0.0191 | 0.0002 |
| 0.08 | 0.0410 | 0.0337 | 0.0003 |
| 0.10 | 0.0634 | 0.0523 | 0.0004 |
| 0.12 | 0.0903 | 0.0750 | 0.0004 |
| 0.14 | 0.1213 | 0.1015 | 0.0003 |
| 0.16 | 0.1563 | 0.1318 | 0.0002 |
| 0.18 | 0.1949 | 0.1658 | 0.0001 |
| 0.20 | 0.2368 | 0.2034 | 0.0000 |
| 0.22 | 0.2817 | 0.2442 | 0.0000 |
| 0.24 | 0.3294 | 0.2880 | 0.0000 |

Its rises and masses are found in the same way.

| Along | Rise (meV) | Mass (mₑ) |
| --- | --- | --- |
| (−0.82, −0.57, 0.00) | 10.40 | 0.59 |
| (−0.57, 0.82, 0.00) | 8.50 | 0.72 |
| [0 0 1] | 0.10 | flat |

### Effective masses

The mass that counts for conduction averages over every valley and band that the carriers occupy. With one time τ between collisions, σ = ne²τ/m, so the calculated σ/τ and n give the tensor 1/m without any knowledge of τ.

For holes at 300 K, BoltzTraP2 returned these densities and conductivities, with σ/τ in 10¹⁶ S/(m s):

| Fermi level into the band (eV) | Holes per cm³ | xx | xy | xz | yy | yz | zz |
| --- | --- | --- | --- | --- | --- | --- | --- |
| −0.230 | 1.36×10¹⁶ | 0.0298 | 0.0043 | 0.0000 | 0.0294 | 0.0000 | 0.0000 |
| −0.210 | 2.94×10¹⁶ | 0.0647 | 0.0094 | 0.0000 | 0.0638 | 0.0000 | 0.0000 |
| −0.190 | 6.38×10¹⁶ | 0.1402 | 0.0204 | 0.0000 | 0.1383 | 0.0001 | 0.0000 |
| −0.170 | 1.38×10¹⁷ | 0.3038 | 0.0442 | 0.0000 | 0.2997 | 0.0001 | 0.0000 |
| −0.150 | 2.99×10¹⁷ | 0.6582 | 0.0958 | 0.0000 | 0.6493 | 0.0003 | 0.0000 |
| −0.130 | 6.48×10¹⁷ | 1.4249 | 0.2072 | 0.0001 | 1.4057 | 0.0006 | 0.0000 |
| −0.110 | 1.40×10¹⁸ | 3.0804 | 0.4473 | 0.0002 | 3.0389 | 0.0014 | 0.0000 |
| −0.090 | 3.02×10¹⁸ | 6.6388 | 0.9614 | 0.0005 | 6.5500 | 0.0030 | 0.0001 |
| −0.070 | 6.48×10¹⁸ | 14.2150 | 2.0467 | 0.0011 | 14.0277 | 0.0064 | 0.0001 |
| −0.050 | 1.37×10¹⁹ | 30.0363 | 4.2743 | 0.0022 | 29.6527 | 0.0135 | 0.0003 |
| −0.030 | 2.84×10¹⁹ | 61.8669 | 8.6090 | 0.0045 | 61.1256 | 0.0279 | 0.0005 |
| −0.010 | 5.63×10¹⁹ | 121.8940 | 16.3264 | 0.0086 | 120.6030 | 0.0550 | 0.0010 |

Between those rows, the 1.0×10¹⁷ holes per cm³ of a net doping of 10¹⁷ have this σ/τ, in the same unit:

```
    0.2198     0.0320     0.0000
    0.0320     0.2168     0.0001
    0.0000     0.0001     0.0000
```

Dividing by ne²/mₑ = 0.2818, also in that unit, gives 1/m in 1/mₑ:

```
    0.780     0.114     0.000
    0.114     0.769     0.000
    0.000     0.000     0.000
```

Its principal masses are 1.1 along [1 1 0], 1.5 along [−1 1 0] and over 30 along [0 0 1]. The conductivity mass of grains side by side is their harmonic mean, 1.94 mₑ. The Fermi level lies 0.178 eV from the edge, inside the gap, where one parabolic band of free electrons would hold 2.53×10¹⁶ per cm³. The density-of-states mass is therefore (1.00×10¹⁷/2.53×10¹⁶)^(2/3) = 2.50 mₑ.

With four different tenths of the k-points left out of the fit, though never the two at the edges, the conductivity mass is 1.934, 1.937, 1.937 and 1.936. Its largest change, 0.0021 mₑ, is taken as the error from the sampling.

For electrons at 300 K, BoltzTraP2 returned these densities and conductivities, with σ/τ in 10¹⁶ S/(m s):

| Fermi level into the band (eV) | Electrons per cm³ | xx | xy | xz | yy | yz | zz |
| --- | --- | --- | --- | --- | --- | --- | --- |
| −0.200 | 1.07×10¹⁶ | 0.0467 | 0.0041 | 0.0000 | 0.0438 | 0.0000 | 0.0000 |
| −0.180 | 2.32×10¹⁶ | 0.1013 | 0.0089 | 0.0000 | 0.0948 | 0.0000 | 0.0000 |
| −0.160 | 5.03×10¹⁶ | 0.2194 | 0.0192 | 0.0000 | 0.2055 | 0.0001 | 0.0000 |
| −0.140 | 1.09×10¹⁷ | 0.4751 | 0.0416 | 0.0000 | 0.4448 | 0.0002 | 0.0000 |
| −0.120 | 2.36×10¹⁷ | 1.0271 | 0.0900 | 0.0001 | 0.9618 | 0.0004 | 0.0000 |
| −0.100 | 5.08×10¹⁷ | 2.2140 | 0.1940 | 0.0001 | 2.0732 | 0.0009 | 0.0001 |
| −0.080 | 1.09×10¹⁸ | 4.7425 | 0.4153 | 0.0002 | 4.4409 | 0.0020 | 0.0002 |
| −0.060 | 2.30×10¹⁸ | 10.0261 | 0.8773 | 0.0005 | 9.3892 | 0.0043 | 0.0003 |
| −0.040 | 4.75×10¹⁸ | 20.6537 | 1.8039 | 0.0011 | 19.3439 | 0.0088 | 0.0007 |
| −0.020 | 9.35×10¹⁸ | 40.5935 | 3.5330 | 0.0021 | 38.0291 | 0.0173 | 0.0012 |
| 0.000 | 1.71×10¹⁹ | 74.1189 | 6.4100 | 0.0037 | 69.4735 | 0.0317 | 0.0018 |
| +0.020 | 2.86×10¹⁹ | 123.1050 | 10.5361 | 0.0061 | 115.4960 | 0.0526 | 0.0022 |
| +0.040 | 4.33×10¹⁹ | 185.3450 | 15.6201 | 0.0090 | 174.1290 | 0.0793 | 0.0024 |
| +0.060 | 6.04×10¹⁹ | 256.2970 | 21.1641 | 0.0123 | 241.2210 | 0.1099 | 0.0023 |
| +0.080 | 7.89×10¹⁹ | 331.8360 | 26.7673 | 0.0155 | 312.9990 | 0.1426 | 0.0020 |
| +0.100 | 9.82×10¹⁹ | 409.2660 | 32.2182 | 0.0187 | 387.0020 | 0.1763 | 0.0018 |

Between those rows, the 1.0×10¹⁷ electrons per cm³ of a net doping of 10¹⁷ have this σ/τ, in the same unit:

```
    0.4358     0.0382     0.0000
    0.0382     0.4081     0.0002
    0.0000     0.0002     0.0000
```

Dividing by ne²/mₑ = 0.2818, also in that unit, gives 1/m in 1/mₑ:

```
    1.547     0.136     0.000
    0.136     1.448     0.001
    0.000     0.001     0.000
```

Its principal masses are 0.61 along (0.82, 0.57, 0.00), 0.74 along (−0.57, 0.82, 0.00) and over 30 along [0 0 1]. The conductivity mass of grains side by side is their harmonic mean, 1.00 mₑ. The Fermi level lies 0.142 eV from the edge, inside the gap, where one parabolic band of free electrons would hold 1.02×10¹⁷ per cm³. The density-of-states mass is therefore (1.00×10¹⁷/1.02×10¹⁷)^(2/3) = 0.985 mₑ.

With four different tenths of the k-points left out of the fit, though never the two at the edges, the conductivity mass is 0.9974, 1.002, 1.002 and 1.002. Its largest change, 0.0043 mₑ, is taken as the error from the sampling. BoltzTraP2's four fits and sums, for both carriers, took 29 s on 4 CPUs (Intel Xeon).

Hotter carriers reach further from the edge, where a band is no longer a parabola and other valleys begin:

| Carriers | T (K) | Lightest | Middle | Heaviest | Conductivity mass | Density-of-states mass |
| --- | --- | --- | --- | --- | --- | --- |
| holes | 300 | 1.13 | 1.51 | over 30 | 1.94 | 2.50 |
| holes | 600 | 1.28 | 1.61 | over 30 | 2.14 | 2.50 |
| holes | 900 | 1.42 | 1.73 | over 30 | 2.34 | 2.43 |
| electrons | 300 | 0.609 | 0.739 | over 30 | 1.00 | 0.985 |
| electrons | 600 | 0.632 | 0.756 | over 30 | 1.03 | 0.793 |
| electrons | 900 | 0.655 | 0.773 | over 30 | 1.06 | 0.701 |

### The undoped crystal

A band holds carriers as N = 2(m kT/2πħ²)^(3/2) levels at its edge would, with m the density-of-states mass above. Heat then excites nᵢ = √(N_c N_v) exp(−E_g/2kT) of each kind. The gap is 3.893 + 2.920 = 6.813 eV, with the correction from the dielectric-dependent hybrid of r²SCAN, and is kept at its value for atoms at rest. Hybrids differ in how much exact exchange they mix in, and so in the gap. In the calculation of this polymorph's optics, HSE06 widens it by 4.845 − 3.814 = 1.031 eV. That would multiply nᵢ at 300 K by exp((2.920 − 1.031) eV/2kT), which is about 7.4×10¹⁵, and shows how uncertain nᵢ is.

| T (K) | N_c (per cm³) | N_v (per cm³) | E_g/2kT | nᵢ (per cm³) | Fermi level above the valence top (eV) |
| --- | --- | --- | --- | --- | --- |
| 300 | 2.46×10¹⁹ | 9.92×10¹⁹ | 131.77 | 2.93×10⁻³⁸ | 3.425 |
| 600 | 5.01×10¹⁹ | 2.81×10²⁰ | 65.88 | 2.89×10⁻⁹ | 3.451 |
| 900 | 7.66×10¹⁹ | 4.95×10²⁰ | 43.92 | 16.4 | 3.479 |

### The Hall effect

With one kind of carrier alone, a Hall measurement gives n/r in place of the carriers' density n. With one time between collisions, the factor r is 1 for a single parabolic band, and departs from it where bands are warped or where light and heavy carriers conduct together. The sums were taken on a mesh of 147×147×21. For each carrier, S is the sum of v²(−∂f/∂E) along an axis, in 1/mₑ, and A is that of the slopes times the band's curvature in the plane of two axes, in 1/mₑ². For a field along axis 3, r₃ = A₁₂/(S₁S₂), and likewise for the others. None is given where the carriers would have to move along an axis with a mass over 3, since they would hop. A time that changes with energy would raise r. The fit and these sums took 9 s on 16 CPUs (AMD EPYC).

For holes, axes 1, 2 and 3 lie along [−1 −1 0], [−1 1 0] and [0 0 1].

| T (K) | Per cm³ | S₁ | S₂ | S₃ | A₂₃ | A₁₃ | A₁₂ | r₃ |
| --- | --- | --- | --- | --- | --- | --- | --- | --- |
| 300 | 10¹⁷ | 0.8886 | 0.6613 | 6.614×10⁻⁶ | 3.543×10⁻⁶ | 1.524×10⁻⁶ | 0.5858 | 1.00 |
| 300 | 10¹⁹ | 0.8843 | 0.6614 | 6.569×10⁻⁶ | 3.498×10⁻⁶ | 1.368×10⁻⁶ | 0.5833 | 1.00 |
| 300 | 10²⁰ | 0.8538 | 0.6598 | 6.177×10⁻⁶ | 3.034×10⁻⁶ | −1.359×10⁻⁷ | 0.5632 | 1.00 |
| 600 | 10¹⁷ | 0.7795 | 0.6227 | 1.201×10⁻⁵ | 3.473×10⁻⁶ | −5.000×10⁻⁶ | 0.4868 | 1.00 |
| 600 | 10¹⁹ | 0.7782 | 0.6222 | 1.208×10⁻⁵ | 3.473×10⁻⁶ | −5.081×10⁻⁶ | 0.4856 | 1.00 |
| 600 | 10²⁰ | 0.7664 | 0.6176 | 1.275×10⁻⁵ | 3.489×10⁻⁶ | −5.792×10⁻⁶ | 0.4746 | 1.00 |
| 900 | 10¹⁷ | 0.7033 | 0.5790 | 1.700×10⁻⁵ | 5.365×10⁻⁶ | −4.274×10⁻⁶ | 0.4092 | 1.00 |
| 900 | 10¹⁹ | 0.7024 | 0.5786 | 1.706×10⁻⁵ | 5.383×10⁻⁶ | −4.283×10⁻⁶ | 0.4083 | 1.00 |
| 900 | 10²⁰ | 0.6943 | 0.5741 | 1.763×10⁻⁵ | 5.560×10⁻⁶ | −4.336×10⁻⁶ | 0.4001 | 1.00 |

For electrons, axes 1, 2 and 3 lie along (−0.82, −0.57, 0.00), (−0.57, 0.82, 0.00) and [0 0 1].

| T (K) | Per cm³ | S₁ | S₂ | S₃ | A₂₃ | A₁₃ | A₁₂ | r₃ |
| --- | --- | --- | --- | --- | --- | --- | --- | --- |
| 300 | 10¹⁷ | 1.640 | 1.353 | 5.636×10⁻⁵ | 8.762×10⁻⁵ | 1.055×10⁻⁴ | 2.220 | 1.00 |
| 300 | 10¹⁹ | 1.633 | 1.350 | 4.343×10⁻⁵ | 6.873×10⁻⁵ | 8.241×10⁻⁵ | 2.206 | 1.00 |
| 300 | 10²⁰ | 1.560 | 1.315 | 6.006×10⁻⁶ | 1.101×10⁻⁵ | 1.204×10⁻⁵ | 2.053 | 1.00 |
| 600 | 10¹⁷ | 1.582 | 1.324 | 2.234×10⁻⁵ | 3.623×10⁻⁵ | 4.285×10⁻⁵ | 2.097 | 1.00 |
| 600 | 10¹⁹ | 1.576 | 1.321 | 1.928×10⁻⁵ | 3.160×10⁻⁵ | 3.721×10⁻⁵ | 2.085 | 1.00 |
| 600 | 10²⁰ | 1.516 | 1.291 | 5.552×10⁻⁶ | 9.912×10⁻⁶ | 1.094×10⁻⁵ | 1.961 | 1.00 |
| 900 | 10¹⁷ | 1.526 | 1.293 | 1.254×10⁻⁵ | 2.082×10⁻⁵ | 2.423×10⁻⁵ | 1.981 | 1.00 |
| 900 | 10¹⁹ | 1.520 | 1.290 | 1.132×10⁻⁵ | 1.891×10⁻⁵ | 2.191×10⁻⁵ | 1.970 | 1.00 |
| 900 | 10²⁰ | 1.467 | 1.261 | 4.711×10⁻⁶ | 8.288×10⁻⁶ | 9.144×10⁻⁶ | 1.859 | 1.01 |

### Limits

A mass's error bar is its largest change when a tenth of the k-points is left out of the fit. That covers the sampling alone, and not the functional or the model. Along [0 0 1] the holes' mass is over 3, so their motion that way would be by hopping, and band transport's values along it aren't to be believed. Along [0 0 1] the electrons' mass is over 3, so their motion that way would be by hopping, and band transport's values along it aren't to be believed. No Boltzmann mobility is given. It would need the static permittivity and the elastic constants of this cell from DFT. Whether the crystal can be doped is a question for its defects.

## Thermoelectric transport in Li5H2NO2 (S30)

The bands are VASP's, in r²SCAN, with a Hubbard U where the polymorph has one.

The values are those of state S30, which stands for the polymorph. The bands, and any rates of scattering, are those of the calculation of the carriers.

### From the bands alone

The Seebeck coefficient S is the mean entropy that a carrier takes with it, over its charge. It depends on how the time between collisions changes with energy, and not on its size, so with few carriers, all of one kind, the bands nearly settle it. Rigid bands are filled to each doping. Two simple models show how much it hangs on the scattering: one time for all carriers, and a rate in proportion to the density of states, as sound waves give. σ/τ is the conductivity for each second of that one time. A mean S is tr(σS)/tr σ, in which each direction counts by its conductivity, so off-diagonal terms can put it outside the three entries shown. The second model's rate can turn the sign of S, which is that model's doing and no prediction. Where heat excites about as many carriers as the doping gives, electrons and holes cancel in S, which then hangs on the gap and on the ratio of their times.

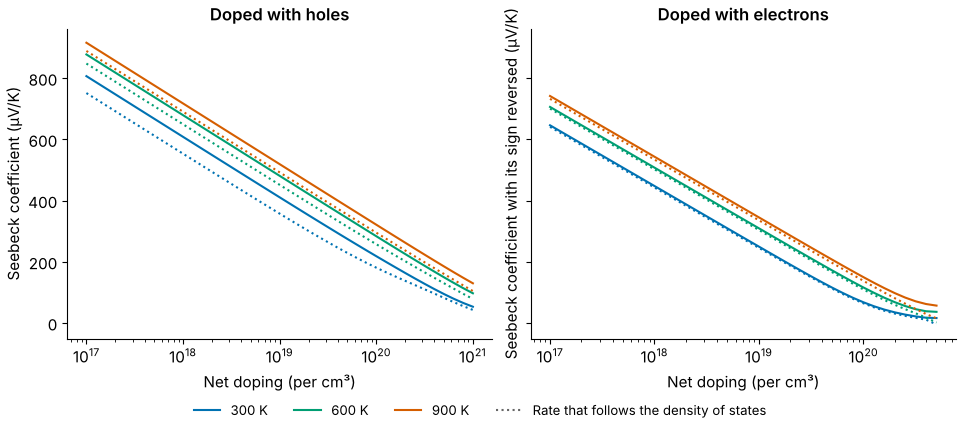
The Seebeck coefficient of Li5H2NO2 (S30) from its bands alone, for grains side by side. Solid lines give every carrier the same time between collisions, and dotted ones a rate of scattering in proportion to the density of states.

With holes, BoltzTraP2's sums give the following, with S in μV/K:

| T (K) | Net doping per cm³ | Fermi level into the band (eV) | S xx | S yy | S zz | Mean S | Mean S in the second model | σ/τ (S/(m s)) |
| --- | --- | --- | --- | --- | --- | --- | --- | --- |
| 300 | 10¹⁷ | −0.178 | +807 | +808 | +827 | +807 | +751 | 1.46×10¹⁵ |
| 300 | 3×10¹⁷ | −0.150 | +712 | +714 | +732 | +712 | +657 | 4.37×10¹⁵ |
| 300 | 10¹⁸ | −0.119 | +608 | +610 | +629 | +608 | +553 | 1.45×10¹⁶ |
| 300 | 3×10¹⁸ | −0.090 | +514 | +516 | +535 | +514 | +459 | 4.36×10¹⁶ |
| 300 | 10¹⁹ | −0.058 | +411 | +412 | +433 | +411 | +357 | 1.45×10¹⁷ |
| 300 | 3×10¹⁹ | −0.028 | +318 | +319 | +343 | +318 | +268 | 4.33×10¹⁷ |
| 300 | 10²⁰ | +0.008 | +218 | +219 | +260 | +218 | +181 | 1.42×10¹⁸ |
| 300 | 3×10²⁰ | +0.053 | +132 | +133 | +234 | +132 | +113 | 4.11×10¹⁸ |
| 300 | 10²¹ | +0.144 | +53 | +53 | +164 | +53 | +43 | 1.23×10¹⁹ |
| 600 | 10¹⁷ | −0.410 | +877 | +878 | +989 | +878 | +848 | 1.32×10¹⁵ |
| 600 | 3×10¹⁷ | −0.354 | +783 | +784 | +894 | +783 | +753 | 3.95×10¹⁵ |
| 600 | 10¹⁸ | −0.291 | +679 | +680 | +790 | +679 | +649 | 1.32×10¹⁶ |
| 600 | 3×10¹⁸ | −0.234 | +584 | +585 | +696 | +585 | +555 | 3.95×10¹⁶ |
| 600 | 10¹⁹ | −0.172 | +481 | +482 | +592 | +481 | +451 | 1.32×10¹⁷ |
| 600 | 3×10¹⁹ | −0.114 | +386 | +387 | +498 | +386 | +358 | 3.94×10¹⁷ |
| 600 | 10²⁰ | −0.047 | +283 | +284 | +395 | +284 | +257 | 1.30×10¹⁸ |
| 600 | 3×10²⁰ | +0.023 | +191 | +192 | +298 | +191 | +170 | 3.80×10¹⁸ |
| 600 | 10²¹ | +0.135 | +97 | +97 | +157 | +97 | +78 | 1.16×10¹⁹ |
| 900 | 10¹⁷ | −0.660 | +916 | +917 | +991 | +916 | +889 | 1.20×10¹⁵ |
| 900 | 3×10¹⁷ | −0.575 | +821 | +822 | +897 | +821 | +794 | 3.61×10¹⁵ |
| 900 | 10¹⁸ | −0.481 | +717 | +718 | +793 | +717 | +691 | 1.20×10¹⁶ |
| 900 | 3×10¹⁸ | −0.396 | +623 | +623 | +698 | +623 | +596 | 3.61×10¹⁶ |
| 900 | 10¹⁹ | −0.302 | +519 | +520 | +594 | +519 | +492 | 1.20×10¹⁷ |
| 900 | 3×10¹⁹ | −0.216 | +424 | +425 | +499 | +425 | +398 | 3.60×10¹⁷ |
| 900 | 10²⁰ | −0.118 | +321 | +322 | +393 | +321 | +295 | 1.19×10¹⁸ |
| 900 | 3×10²⁰ | −0.021 | +228 | +228 | +293 | +228 | +203 | 3.50×10¹⁸ |
| 900 | 10²¹ | +0.115 | +130 | +130 | +166 | +130 | +104 | 1.08×10¹⁹ |

With four different tenths of the k-points left out of the fit, the mean S at 300 K and 10¹⁹ holes per cm³ is +410.5, +410.7, +410.6 and +410.7.

With electrons, BoltzTraP2's sums give the following, with S in μV/K:

| T (K) | Net doping per cm³ | Fermi level into the band (eV) | S xx | S yy | S zz | Mean S | Mean S in the second model | σ/τ (S/(m s)) |
| --- | --- | --- | --- | --- | --- | --- | --- | --- |
| 300 | 10¹⁷ | −0.142 | −646 | −646 | −539 | −646 | −641 | 2.81×10¹⁵ |
| 300 | 3×10¹⁷ | −0.114 | −551 | −552 | −444 | −551 | −546 | 8.44×10¹⁵ |
| 300 | 10¹⁸ | −0.082 | −447 | −448 | −340 | −448 | −443 | 2.81×10¹⁶ |
| 300 | 3×10¹⁸ | −0.053 | −353 | −353 | −245 | −353 | −348 | 8.43×10¹⁶ |
| 300 | 10¹⁹ | −0.018 | −249 | −250 | −139 | −250 | −245 | 2.80×10¹⁷ |
| 300 | 3×10¹⁹ | +0.022 | −156 | −157 | −39 | −157 | −153 | 8.34×10¹⁷ |
| 300 | 10²⁰ | +0.102 | −67 | −68 | +46 | −68 | −64 | 2.70×10¹⁸ |
| 300 | 3×10²⁰ | +0.291 | −23 | −23 | +28 | −23 | −18 | 7.31×10¹⁸ |
| 600 | 10¹⁷ | −0.321 | −706 | −707 | −591 | −706 | −700 | 2.73×10¹⁵ |
| 600 | 3×10¹⁷ | −0.265 | −611 | −612 | −496 | −611 | −606 | 8.19×10¹⁵ |
| 600 | 10¹⁸ | −0.202 | −507 | −508 | −392 | −508 | −502 | 2.73×10¹⁶ |
| 600 | 3×10¹⁸ | −0.144 | −413 | −414 | −297 | −413 | −407 | 8.18×10¹⁶ |
| 600 | 10¹⁹ | −0.078 | −309 | −310 | −191 | −309 | −304 | 2.72×10¹⁷ |
| 600 | 3×10¹⁹ | −0.011 | −215 | −216 | −92 | −215 | −210 | 8.11×10¹⁷ |
| 600 | 10²⁰ | +0.093 | −116 | −117 | +17 | −116 | −110 | 2.64×10¹⁸ |
| 600 | 3×10²⁰ | +0.289 | −47 | −47 | −60 | −47 | −35 | 7.21×10¹⁸ |
| 900 | 10¹⁷ | −0.515 | −741 | −743 | −627 | −742 | −732 | 2.65×10¹⁵ |
| 900 | 3×10¹⁷ | −0.430 | −647 | −648 | −532 | −647 | −638 | 7.94×10¹⁵ |
| 900 | 10¹⁸ | −0.336 | −543 | −544 | −428 | −543 | −534 | 2.65×10¹⁶ |
| 900 | 3×10¹⁸ | −0.250 | −448 | −450 | −333 | −449 | −439 | 7.94×10¹⁶ |
| 900 | 10¹⁹ | −0.153 | −345 | −346 | −229 | −345 | −336 | 2.64×10¹⁷ |
| 900 | 3×10¹⁹ | −0.057 | −250 | −252 | −133 | −251 | −241 | 7.87×10¹⁷ |
| 900 | 10²⁰ | +0.074 | −149 | −151 | −36 | −150 | −138 | 2.56×10¹⁸ |
| 900 | 3×10²⁰ | +0.281 | −73 | −74 | −158 | −73 | −50 | 7.09×10¹⁸ |

With four different tenths of the k-points left out of the fit, the mean S at 300 K and 10¹⁹ electrons per cm³ is −249.2, −249.6, −249.8 and −249.5.

### Limits

The error bar on a Seebeck coefficient from the bands alone is its largest change when a tenth of the k-points is left out of the fit. That covers the sampling alone, and not the functional or the model. Along [0 0 1] the holes' mass is over 3, so their motion that way would be by hopping, and band transport's values along it aren't to be believed. Along [0 0 1] the electrons' mass is over 3, so their motion that way would be by hopping, and band transport's values along it aren't to be believed. No power factor is given. It would need the static permittivity and the elastic constants of this cell from DFT. The bands are taken as rigid, and as they are at 0 K. Whether the crystal can be doped so far, or survives these temperatures, isn't decided here.
